# Simulated properties of TiXeO3, polymorph S7 (part 2 of 2)

The nominal charges in TiXeO3 are Ti +4, Xe +2 and O -2. A structure search gave the polymorphs and their orderings their names. “The learned potential” is the interatomic potential of that search. PET-MAD and PET-OMat are open learned potentials, and are named wherever they're used. Our DFT code, like VASP, is a plane-wave DFT code. These logs supplement a report on the compound, whose other calculations supply the inputs that aren't derived here.

S7, an ordered state, as relaxed in r²SCAN+rVV10 with no U, in fractional coordinates:
P1; a 7.420, b 8.972, c 20.684, α 87.6, β 85.5, γ 90.0
Ti 0.995 0.201 0.451
Ti 0.722 0.024 0.558
Ti 0.496 0.534 0.451
Ti 0.222 0.357 0.558
Ti 0.995 0.867 0.451
Ti 0.222 0.691 0.558
Ti 0.495 0.201 0.451
Ti 0.222 0.024 0.558
Ti 0.995 0.534 0.451
Ti 0.722 0.357 0.558
Ti 0.495 0.867 0.451
Ti 0.722 0.691 0.558
Xe 0.182 0.486 0.087
Xe 0.930 0.793 0.755
Xe 0.290 0.747 0.256
Xe 0.933 0.306 0.746
Xe 0.285 0.241 0.265
Xe 0.222 0.806 0.927
Xe 0.673 0.765 0.085
Xe 0.431 0.045 0.748
Xe 0.789 0.996 0.254
Xe 0.430 0.560 0.754
Xe 0.789 0.505 0.259
Xe 0.742 0.499 0.923
O 0.834 0.063 0.888
O 0.711 0.186 0.608
O 0.739 0.198 0.480
O 0.978 0.027 0.529
O 0.158 0.910 0.102
O 0.007 0.039 0.401
O 0.608 0.251 0.126
O 0.210 0.519 0.608
O 0.239 0.532 0.480
O 0.478 0.360 0.529
O 0.690 0.998 0.892
O 0.507 0.372 0.401
O 0.171 0.030 0.126
O 0.709 0.853 0.608
O 0.739 0.865 0.480
O 0.478 0.693 0.529
O 0.229 0.384 0.905
O 0.508 0.706 0.401
O 0.461 0.205 0.996
O 0.211 0.186 0.608
O 0.239 0.198 0.480
O 0.478 0.027 0.529
O 0.882 0.110 0.028
O 0.506 0.039 0.401
O 0.235 0.265 0.880
O 0.712 0.519 0.608
O 0.739 0.531 0.481
O 0.978 0.360 0.529
O 0.450 0.075 0.014
O 0.006 0.372 0.401
O 0.015 0.174 0.004
O 0.212 0.853 0.608
O 0.239 0.864 0.480
O 0.978 0.694 0.529
O 0.694 0.355 0.102
O 0.004 0.706 0.401
Ti has 6 O at 1.81–2.20 Å; O–O contacts of 1.21 Å; Ti–Ti contacts of 2.99 Å.
By those neighbours, the Ti polyhedra share corners and edges with one another and form sheets; no two Xe share an anion. All the bonds between cations and anions together form isolated groups and sheets.

A calculation below may use another cell or other axes, or relax the structure again.

## Field gradients and hyperfine fields at the nuclei of TiXeO3, polymorph S7

A nucleus with a spin above 1/2 isn't spherical, so its energy depends on its direction in the gradient of the electric field at its site. That gradient is a traceless tensor, zero at a cubic site, and comes mostly from the atom's own p and d electrons close to the nucleus. It is therefore a sensitive mark of how a site is bonded. Its principal values are ordered so that |Vxx| ≤ |Vyy| ≤ |Vzz|, and it is described by Vzz and the asymmetry η = |Vxx − Vyy|/|Vzz|. The sign of Vzz means little where η is near 1.

VASP finds the tensor from the all-electron density that the PAW method rebuilds inside each atom. The structures are held as they were relaxed in r²SCAN+rVV10, and the dispersion term, which hardly touches the density, is left out here. Each run is made in r²SCAN and again in LAK, a meta-GGA of another design, and the difference is the error bar. Each functional has its own zero of total energy, so the two energies can't be compared. The bar shows how far a value hangs on the functional, and leaves out the error of the structure, vibrations and spin–orbit coupling. Like atoms' values are averaged. A gradient under 0.005×10²¹ V/m² is within the numerical noise, and gets no η or coupling.

The coupling C_Q = eQVzz/h sets the levels of H = h C_Q [3Iz² − I(I + 1) + η(Ix² − Iy²)]/(4I(2I − 1)), whose transitions in no magnetic field are the lines of quadrupole resonance. Nuclear constants, which are inputs: ¹⁷O, spin 5/2, Q = -25.6 mb; ⁴⁹Ti, spin 7/2, Q = 247 mb; ¹³¹Xe, spin 3/2, Q = -114 mb.

In a magnet, the spin density at and around a nucleus gives it a field. The contact part has a share from the valence electrons and one from the core, which their exchange polarises. VASP estimates the core's share afterwards, and in PBE whatever the valence's functional. The field at an ion with a large moment also hangs strongly on how exchange is treated, so it is far less sure than the change between two meta-GGAs says. The core here is only what the PAW file freezes, so a semicore s shell that the file treats as valence counts in the valence share. The two shares have opposite signs at an ion with a large moment. The dipolar part, from the spin density round the nucleus, is a traceless tensor, of which the principal value of largest size is given. The orbital part is left out.

Polymorph S7 has the space group P1 and 60 atoms in its cell.

Spins in S7 are parallel (ferromagnetic), as relaxed, which need not be the lowest order; in O2 are parallel (ferromagnetic), as relaxed, which need not be the lowest order. No phase here has a Hubbard U.

For reference, TiO2, Xe and O2 are relaxed in the same way and put through the same calculation. They made up the lowest mixture of competing phases at 0 K in the learned potential of the structure search. DFT may favour another mixture, so a sample that split could hold other phases, with other spectra.

### TiXeO3, polymorph S7

Within 0.02 Å its space group is P1, and its cell of 60 atoms has these vectors in Å, which fix x, y and z: a₁ = (7.4197, 0.0011, 0.0028); a₂ = (0.0039, 8.9718, 0.0059); a₃ = (1.6256, 0.8430, 20.6032). Each atom's number in VASP's tables for this cell (a supercell has its own), its site and its fractional coordinates are:

```
  1 O1    0.83368 0.06271 0.88793
  2 O2    0.71067 0.18587 0.60792
  3 O3    0.73882 0.19785 0.48030
  4 O4    0.97818 0.02654 0.52895
  5 O5    0.15812 0.91027 0.10225
  6 O6    0.00693 0.03878 0.40126
  7 O7    0.60755 0.25094 0.12636
  8 O8    0.20966 0.51923 0.60802
  9 O9    0.23879 0.53159 0.48028
 10 O10   0.47810 0.36022 0.52896
 11 O11   0.68984 0.99842 0.89209
 12 O12   0.50654 0.37228 0.40132
 13 O13   0.17090 0.02997 0.12628
 14 O14   0.70930 0.85260 0.60813
 15 O15   0.73874 0.86495 0.48049
 16 O16   0.47821 0.69309 0.52890
 17 O17   0.22889 0.38430 0.90541
 18 O18   0.50826 0.70551 0.40122
 19 O19   0.46119 0.20516 0.99569
 20 O20   0.21091 0.18586 0.60793
 21 O21   0.23882 0.19810 0.48038
 22 O22   0.47811 0.02690 0.52872
 23 O23   0.88156 0.10981 0.02795
 24 O24   0.50555 0.03880 0.40115
 25 O25   0.23537 0.26501 0.88026
 26 O26   0.71187 0.51919 0.60816
 27 O27   0.73884 0.53115 0.48060
 28 O28   0.97817 0.35991 0.52882
 29 O29   0.45026 0.07538 0.01370
 30 O30   0.00592 0.37227 0.40129
 31 O31   0.01529 0.17427 0.00429
 32 O32   0.21218 0.85259 0.60803
 33 O33   0.23892 0.86429 0.48030
 34 O34   0.97807 0.69375 0.52894
 35 O35   0.69397 0.35539 0.10155
 36 O36   0.00440 0.70552 0.40124
 37 Ti1   0.99531 0.20077 0.45101
 38 Ti2   0.72153 0.02390 0.55823
 39 Ti3   0.49551 0.53418 0.45107
 40 Ti4   0.22158 0.35735 0.55822
 41 Ti5   0.99518 0.86738 0.45103
 42 Ti6   0.22172 0.69070 0.55826
 43 Ti7   0.49524 0.20068 0.45097
 44 Ti8   0.22185 0.02399 0.55821
 45 Ti9   0.99508 0.53413 0.45104
 46 Ti10  0.72177 0.35745 0.55826
 47 Ti11  0.49544 0.86745 0.45096
 48 Ti12  0.72163 0.69065 0.55839
 49 Xe1   0.18233 0.48581 0.08733
 50 Xe2   0.92975 0.79316 0.75454
 51 Xe3   0.29031 0.74677 0.25562
 52 Xe4   0.93274 0.30609 0.74634
 53 Xe5   0.28510 0.24082 0.26491
 54 Xe6   0.22174 0.80636 0.92694
 55 Xe7   0.67345 0.76533 0.08535
 56 Xe8   0.43116 0.04544 0.74812
 57 Xe9   0.78932 0.99644 0.25397
 58 Xe10  0.42986 0.55981 0.75417
 59 Xe11  0.78891 0.50491 0.25929
 60 Xe12  0.74247 0.49904 0.92314
```

| Site | Atoms in the cell | Neighbours (within 1.2 times either atom's nearest, as they are or scaled by covalent radii, with no atom but hydrogen between; a cation among anions lists only those) |
| --- | --- | --- |
| O1 | 1 | 1 O at 1.21 Å; 4 Xe at 3.61–4.06 Å |
| O2 | 1 | 2 Ti at 1.81 Å; 2 Xe at 3.61 Å |
| O3 | 1 | 4 Ti at 1.95–2.20 Å |
| O4 | 1 | 4 Ti at 1.95–2.19 Å |
| O5 | 1 | 1 O at 1.21 Å; 5 Xe at 3.64–4.03 Å |
| O6 | 1 | 2 Ti at 1.81 Å; 2 Xe at 3.59–3.76 Å |
| O7 | 1 | 1 O at 1.21 Å; 3 Xe at 3.58–3.91 Å |
| O8 | 1 | 2 Ti at 1.81 Å; 2 Xe at 3.58–3.83 Å |
| O9 | 1 | 4 Ti at 1.95–2.19 Å |
| O10 | 1 | 4 Ti at 1.95–2.20 Å |
| O11 | 1 | 1 O at 1.21 Å; 3 Xe at 3.68–3.88 Å |
| O12 | 1 | 2 Ti at 1.81 Å; 2 Xe at 3.61–3.63 Å |
| O13 | 1 | 1 O at 1.21 Å; 3 Xe at 3.65–3.77 Å; 1 Xe at 4.14 Å |
| O14 | 1 | 2 Ti at 1.81 Å; 2 Xe at 3.57–3.89 Å |
| O15 | 1 | 4 Ti at 1.95–2.19 Å |
| O16 | 1 | 4 Ti at 1.95–2.20 Å |
| O17 | 1 | 1 O at 1.21 Å; 5 Xe at 3.65–4.00 Å |
| O18 | 1 | 2 Ti at 1.81 Å; 1 Xe at 3.54 Å; 1 Xe at 3.96 Å |
| O19 | 1 | 1 O at 1.21 Å; 2 Xe at 3.57–3.74 Å |
| O20 | 1 | 2 Ti at 1.81 Å; 2 Xe at 3.60–3.62 Å |
| O21 | 1 | 4 Ti at 1.95–2.19 Å |
| O22 | 1 | 4 Ti at 1.95–2.19 Å |
| O23 | 1 | 1 O at 1.21 Å; 1 Xe at 3.57 Å |
| O24 | 1 | 2 Ti at 1.81 Å; 2 Xe at 3.60–3.77 Å |
| O25 | 1 | 1 O at 1.21 Å; 3 Xe at 3.64–3.84 Å; 1 Xe at 4.19 Å |
| O26 | 1 | 2 Ti at 1.81 Å; 2 Xe at 3.57–3.85 Å |
| O27 | 1 | 4 Ti at 1.95–2.19 Å |
| O28 | 1 | 4 Ti at 1.95–2.19 Å |
| O29 | 1 | 1 O at 1.21 Å; 2 Xe at 3.57–3.57 Å |
| O30 | 1 | 2 Ti at 1.81 Å; 2 Xe at 3.60–3.62 Å |
| O31 | 1 | 1 O at 1.21 Å; 3 Xe at 3.61–3.98 Å |
| O32 | 1 | 2 Ti at 1.81 Å; 2 Xe at 3.57–3.90 Å |
| O33 | 1 | 4 Ti at 1.95–2.20 Å |
| O34 | 1 | 4 Ti at 1.95–2.20 Å |
| O35 | 1 | 1 O at 1.21 Å; 5 Xe at 3.68–4.00 Å |
| O36 | 1 | 2 Ti at 1.81 Å; 1 Xe at 3.55 Å; 1 Xe at 3.95 Å |
| Ti1 | 1 | 6 O at 1.81–2.19 Å |
| Ti2 | 1 | 6 O at 1.81–2.19 Å |
| Ti3 | 1 | 6 O at 1.81–2.19 Å |
| Ti4 | 1 | 6 O at 1.81–2.19 Å |
| Ti5 | 1 | 6 O at 1.81–2.19 Å |
| Ti6 | 1 | 6 O at 1.81–2.19 Å |
| Ti7 | 1 | 6 O at 1.81–2.20 Å |
| Ti8 | 1 | 6 O at 1.81–2.20 Å |
| Ti9 | 1 | 6 O at 1.81–2.20 Å |
| Ti10 | 1 | 6 O at 1.81–2.20 Å |
| Ti11 | 1 | 6 O at 1.81–2.20 Å |
| Ti12 | 1 | 6 O at 1.81–2.19 Å |
| Xe1 | 1 | 8 O at 3.61–4.14 Å |
| Xe2 | 1 | 4 O at 3.57–3.78 Å |
| Xe3 | 1 | 4 O at 3.54–3.77 Å |
| Xe4 | 1 | 6 O at 3.60–3.85 Å |
| Xe5 | 1 | 6 O at 3.58–3.77 Å |
| Xe6 | 1 | 7 O at 3.57–4.19 Å |
| Xe7 | 1 | 5 O at 3.57–4.03 Å |
| Xe8 | 1 | 6 O at 3.61–3.90 Å |
| Xe9 | 1 | 4 O at 3.59–3.75 Å |
| Xe10 | 1 | 4 O at 3.57–3.84 Å |
| Xe11 | 1 | 5 O at 3.62–3.96 Å |
| Xe12 | 1 | 6 O at 3.57–4.06 Å |

The main run is in r²SCAN, on a 3×3×1 mesh of k-points. Its settings, its last cycles and its gradients are:

```
ENCUT = 600
LASPH = True
EDIFF = 1.2e-05
ISMEAR = 0
SIGMA = 0.03
ISPIN = 2
METAGGA = R2SCAN
LEFG = True
LHYPERFINE = True
NGYROMAG = 1 1 1

       N       E                     dE             d eps       ncg     rms          rms(c)
DAV:  25    -0.802732034307E+03    0.21110E-04   -0.20774E-05  5160   0.323E-02    0.114E-02
DAV:  26    -0.802732008809E+03    0.25498E-04   -0.33410E-05  5715   0.280E-02    0.122E-02
DAV:  27    -0.802731998419E+03    0.10391E-04   -0.31746E-05  5550   0.297E-02
   1 F= -.80273200E+03 E0= -.80273200E+03  d E =-.181098E-26  mag=    12.0003

Electric field gradients (V/A^2)
---------------------------------------------------------------------
 ion       V_xx      V_yy      V_zz      V_xy      V_xz      V_yz
---------------------------------------------------------------------
   1      94.392   -22.754   -71.638    89.478   -13.327    -7.173
   2       8.102    -6.229    -1.873    -0.448     0.011    -0.025
   3      21.067    -8.065   -13.002     0.045     0.063     0.154
   4      20.979    -8.031   -12.948     0.051    -0.036    -0.239
   5     -68.901   104.640   -35.739    21.522    10.131    80.307
   6       7.921    -6.169    -1.752    -0.302    -0.253     0.063
   7     -18.425    51.868   -33.443    81.249   -45.256   -69.397
   8       7.848    -6.146    -1.702    -0.258    -0.315    -0.020
   9      20.941    -8.041   -12.901     0.070     0.019    -0.258
  10      21.027    -8.027   -13.000     0.052     0.074     0.236
  11      94.692   -22.967   -71.726    89.785   -13.614    -6.710
  12       8.016    -6.141    -1.875    -0.456     0.018    -0.089
  13     -69.135   104.872   -35.736    21.640     9.937    80.488
  14       7.972    -6.119    -1.853     0.186    -0.334    -0.083
  15      20.956    -7.978   -12.978     0.092     0.087    -0.407
  16      21.001    -8.037   -12.964     0.094     0.174    -0.372
  17     -71.420   103.841   -32.421    -1.043    -0.703    83.859
  18       7.961    -6.126    -1.835     0.133    -0.408    -0.056
  19     -71.475   123.327   -51.852     8.957    -3.388   -62.919
  20       7.804    -5.780    -2.023     0.420     0.016    -0.076
  21      20.985    -7.821   -13.164     0.117    -0.041    -0.133
  22      20.929    -7.832   -13.097     0.094     0.045     0.133
  23      62.824   -25.563   -37.261    78.807   -68.345   -40.980
  24       7.817    -5.862    -1.955     0.275     0.273     0.105
  25     -71.933   104.081   -32.147    -1.422    -0.153    84.093
  26       7.886    -5.922    -1.964     0.223     0.336     0.026
  27      20.926    -7.836   -13.090     0.103    -0.022     0.205
  28      20.978    -7.808   -13.170     0.128    -0.064    -0.107
  29     -71.321   123.195   -51.874     8.909    -2.756   -62.871
  30       7.841    -5.790    -2.052     0.426     0.002    -0.121
  31      62.579   -25.716   -36.863    78.681   -68.116   -40.550
  32       7.847    -6.097    -1.750    -0.211     0.346    -0.013
  33      20.949    -8.024   -12.926     0.064    -0.086     0.320
  34      20.993    -8.037   -12.957     0.071    -0.148     0.335
  35     -18.373    51.978   -33.604    81.371   -45.363   -69.400
  36       7.915    -6.113    -1.801    -0.162     0.381     0.011
  37       7.425   -49.202    41.777     0.311     0.045    -0.509
  38       8.352   -49.368    41.015    -0.729     0.222    -0.644
  39       8.224   -49.271    41.047    -0.913     0.421    -0.439
  40       7.303   -49.054    41.751     0.413     0.122    -0.413
  41       8.059   -49.233    41.173    -1.283    -0.238     0.283
  42       7.850   -49.218    41.369    -1.277    -0.089     0.193
  43       7.571   -49.259    41.688    -0.604    -0.049     0.789
  44       7.257   -48.988    41.731     0.430    -0.333     0.229
  45       7.433   -49.045    41.612     0.536    -0.432     0.205
  46       7.914   -49.267    41.353    -0.701    -0.243     0.968
  47       7.509   -49.054    41.545     1.111     0.210    -0.389
  48       7.658   -49.222    41.563     1.025     0.018    -0.292
  49       4.471    -2.257    -2.214    -0.580     0.030    -1.353
  50     -14.519    13.798     0.721     0.406    -0.517     4.993
  51     -13.609    17.584    -3.975     0.811    -1.616     7.331
  52      -7.038    -1.148     8.185     2.194     0.014    -6.727
  53      -8.496    -0.768     9.265     0.231     1.366    -7.973
  54       6.762    -1.616    -5.147    -4.780    -4.150     0.144
  55       8.159    -8.971     0.812    -0.326    -1.932     0.602
  56      -7.145    -0.928     8.073     2.299     1.918     7.747
  57     -14.155    11.632     2.523    -0.605    -1.566    -9.996
  58     -13.434    13.044     0.390    -0.934     1.319    -5.921
  59      -9.335     1.402     7.933     0.842    -0.853     9.292
  60       2.430     4.718    -7.149    -2.751     3.498    -2.175
```

For an error bar it is repeated in LAK, on a 3×3×1 mesh of k-points. Its settings, its last cycles and its gradients are:

```
ENCUT = 600
LASPH = True
EDIFF = 1.2e-05
ISMEAR = 0
SIGMA = 0.03
ISPIN = 2
METAGGA = LAK
LEFG = True
LHYPERFINE = True
NGYROMAG = 1 1 1

       N       E                     dE             d eps       ncg     rms          rms(c)
DAV:  31     0.100953594988E+03    0.18193E-03   -0.35597E-04  6480   0.445E-02    0.361E-02
DAV:  32     0.100953659710E+03    0.64722E-04   -0.30449E-04  8745   0.524E-02    0.318E-02
DAV:  33     0.100953661727E+03    0.20166E-05   -0.72407E-05  6570   0.338E-02
   1 F= 0.10095366E+03 E0= 0.10095366E+03  d E =-.793369E-15  mag=    12.0015

Electric field gradients (V/A^2)
---------------------------------------------------------------------
 ion       V_xx      V_yy      V_zz      V_xy      V_xz      V_yz
---------------------------------------------------------------------
   1      93.049   -22.521   -70.528    88.283   -13.076    -7.023
   2       7.435    -5.372    -2.063    -0.580     0.008    -0.032
   3      20.129    -8.690   -11.439     0.038     0.062     0.151
   4      19.986    -8.689   -11.297     0.052    -0.029    -0.245
   5     -67.975   103.334   -35.358    21.250     9.915    79.336
   6       7.226    -5.357    -1.869    -0.366    -0.222     0.079
   7     -18.299    51.079   -32.780    80.187   -44.609   -68.500
   8       7.214    -5.341    -1.873    -0.309    -0.306    -0.025
   9      19.978    -8.650   -11.329     0.068     0.015    -0.267
  10      20.035    -8.682   -11.353     0.049     0.087     0.236
  11      93.534   -22.845   -70.690    88.633   -13.469    -6.510
  12       7.336    -5.323    -2.013    -0.582    -0.017    -0.096
  13     -68.241   103.439   -35.198    21.342     9.859    79.475
  14       7.352    -5.323    -2.030     0.232    -0.338    -0.084
  15      20.022    -8.577   -11.445     0.097     0.080    -0.412
  16      20.032    -8.673   -11.359     0.102     0.181    -0.375
  17     -70.470   102.506   -32.037    -1.061    -0.713    82.823
  18       7.212    -5.271    -1.941     0.167    -0.438    -0.045
  19     -70.577   121.669   -51.093     8.829    -3.321   -62.068
  20       7.124    -4.911    -2.213     0.571     0.038    -0.094
  21      20.097    -8.363   -11.734     0.126    -0.047    -0.137
  22      19.984    -8.437   -11.546     0.103     0.064     0.123
  23      62.058   -25.274   -36.784    77.806   -67.407   -40.406
  24       7.182    -5.079    -2.103     0.344     0.238     0.118
  25     -71.057   102.669   -31.612    -1.423    -0.149    83.025
  26       7.158    -5.073    -2.085     0.287     0.345     0.008
  27      20.014    -8.421   -11.594     0.107    -0.019     0.193
  28      20.045    -8.403   -11.642     0.141    -0.050    -0.110
  29     -70.429   121.711   -51.282     8.832    -2.782   -62.122
  30       7.187    -4.975    -2.212     0.568     0.032    -0.127
  31      61.826   -25.373   -36.453    77.604   -67.274   -40.105
  32       7.120    -5.233    -1.888    -0.247     0.362    -0.005
  33      20.000    -8.624   -11.376     0.060    -0.080     0.322
  34      20.018    -8.655   -11.363     0.071    -0.132     0.334
  35     -17.990    51.312   -33.322    80.253   -44.835   -68.527
  36       7.281    -5.321    -1.960    -0.189     0.398     0.022
  37       5.232   -47.110    41.879     0.297    -0.016    -0.550
  38       5.811   -46.992    41.182    -0.713     0.181    -0.693
  39       6.009   -47.159    41.149    -0.897     0.378    -0.465
  40       4.744   -46.672    41.928     0.397     0.075    -0.468
  41       5.851   -47.098    41.247    -1.256    -0.241     0.285
  42       5.280   -46.799    41.519    -1.253    -0.096     0.182
  43       5.371   -47.168    41.798    -0.593    -0.015     0.814
  44       4.666   -46.594    41.928     0.410    -0.296     0.222
  45       5.220   -46.949    41.729     0.516    -0.408     0.217
  46       5.343   -46.897    41.554    -0.690    -0.213     0.986
  47       5.277   -46.926    41.649     1.083     0.189    -0.421
  48       5.088   -46.832    41.744     0.996     0.009    -0.332
  49       4.827    -1.822    -3.005    -0.755     0.054    -1.036
  50     -16.161    14.547     1.614     0.318    -0.826     4.939
  51     -14.823    18.442    -3.620     0.912    -1.456     7.226
  52      -7.167    -0.214     7.382     2.313     0.409    -7.528
  53      -9.036     0.365     8.671     0.377     1.412    -7.572
  54       6.894    -0.918    -5.976    -4.850    -4.341     0.213
  55       9.128    -7.915    -1.213    -0.498    -1.490    -0.129
  56      -7.920    -0.313     8.233     2.199     1.905     8.151
  57     -15.317    11.988     3.328    -0.853    -1.490   -10.410
  58     -15.075    13.747     1.328    -0.888     1.161    -5.742
  59     -10.164     2.356     7.808     1.174    -0.931     9.740
  60       3.834     4.566    -8.400    -2.479     3.483    -3.149
```

In r²SCAN, every nucleus was given a gyromagnetic ratio of 1 MHz/T, so a coupling in MHz, times half of the cell's moment of 12.000 μB, is a field in tesla.

```
Fermi contact (isotropic) hyperfine coupling parameter (MHz)
 -------------------------------------------------------------
  ion      A_pw      A_1PS     A_1AE     A_1c      A_tot
 -------------------------------------------------------------
   1       2.200     2.200     3.980    -2.192     3.979
   2       0.000     0.000     0.000    -0.000     0.000
   3       0.000     0.000     0.000    -0.000     0.000
   4       0.000     0.000    -0.000    -0.000    -0.000
   5       2.199     2.199     3.986    -2.191     3.986
   6       0.000     0.000     0.001    -0.000     0.001
   7       2.199     2.199     3.983    -2.191     3.983
   8       0.000     0.000     0.000    -0.000     0.000
   9       0.000     0.000    -0.000    -0.000    -0.000
  10       0.000     0.000    -0.000    -0.000    -0.000
  11       2.199     2.200     3.987    -2.191     3.987
  12       0.000     0.000     0.000    -0.000     0.000
  13       2.196     2.196     3.978    -2.188     3.977
  14       0.000     0.000     0.000    -0.000     0.000
  15       0.000     0.000    -0.000    -0.000    -0.000
  16       0.000     0.000    -0.000    -0.000    -0.000
  17       2.201     2.202     3.997    -2.193     3.997
  18       0.000     0.000     0.000    -0.000     0.000
  19       2.190     2.190     3.952    -2.183     3.951
  20       0.000     0.000     0.001    -0.000     0.001
  21       0.000     0.000    -0.000    -0.000    -0.000
  22       0.000     0.000    -0.000    -0.000    -0.000
  23       2.190     2.191     3.933    -2.184     3.933
  24       0.000     0.000     0.000    -0.000     0.000
  25       2.196     2.197     3.992    -2.187     3.991
  26       0.000     0.000     0.001    -0.000     0.001
  27       0.000     0.000    -0.000    -0.000    -0.000
  28       0.000     0.000     0.000    -0.000     0.000
  29       2.207     2.208     4.009    -2.199     4.009
  30       0.000     0.000     0.001    -0.000     0.001
  31       2.203     2.203     3.966    -2.196     3.966
  32       0.000     0.000     0.000    -0.000     0.000
  33       0.000     0.000    -0.000    -0.000    -0.000
  34       0.000     0.000     0.000    -0.000     0.000
  35       2.197     2.197     3.989    -2.188     3.988
  36       0.000     0.000    -0.000    -0.000    -0.000
  37       0.000     0.000     0.000    -0.000     0.000
  38       0.000     0.000    -0.000    -0.000    -0.000
  39       0.000     0.000    -0.000    -0.000    -0.000
  40       0.000     0.000     0.000    -0.000     0.000
  41       0.000     0.000     0.001    -0.000     0.001
  42       0.000     0.000     0.000    -0.000     0.000
  43      -0.000    -0.000    -0.000    -0.000    -0.000
  44      -0.000    -0.000     0.000     0.000     0.000
  45       0.000     0.000     0.000    -0.000     0.000
  46       0.000     0.000     0.000     0.000     0.000
  47      -0.000    -0.000     0.000     0.000     0.000
  48       0.000     0.000     0.000    -0.000     0.000
  49      -0.003    -0.003     0.178     0.004     0.178
  50       0.000     0.000    -0.038    -0.000    -0.038
  51       0.000     0.000    -0.036    -0.000    -0.036
  52      -0.002    -0.002     0.109     0.002     0.109
  53      -0.001    -0.001     0.089     0.002     0.089
  54      -0.002    -0.002     0.153     0.003     0.153
  55      -0.003    -0.003     0.166     0.004     0.165
  56      -0.001    -0.001     0.088     0.002     0.088
  57      -0.001    -0.001     0.068     0.001     0.068
  58      -0.000    -0.000    -0.026    -0.000    -0.026
  59      -0.000    -0.000    -0.007     0.000    -0.007
  60      -0.002    -0.002     0.150     0.003     0.150

Dipolar hyperfine coupling parameters (MHz)
 ---------------------------------------------------------------------
  ion      A_xx      A_yy      A_zz      A_xy      A_xz      A_yz
 ---------------------------------------------------------------------
   1      -1.775     0.428     1.347    -1.702     0.257     0.138
   2      -0.006    -0.007     0.012    -0.000     0.000    -0.000
   3      -0.006    -0.006     0.012    -0.000     0.000     0.000
   4      -0.006    -0.006     0.012     0.000    -0.000     0.000
   5       1.329    -1.989     0.660    -0.415    -0.185    -1.534
   6      -0.006    -0.007     0.012    -0.000    -0.000    -0.000
   7       0.364    -0.998     0.634    -1.547     0.860     1.320
   8      -0.006    -0.005     0.011     0.000     0.000    -0.001
   9      -0.006    -0.005     0.011    -0.000    -0.000    -0.000
  10      -0.006    -0.006     0.012    -0.000    -0.000    -0.000
  11      -1.781     0.437     1.344    -1.707     0.247     0.157
  12      -0.006    -0.006     0.012     0.000    -0.000     0.001
  13       1.331    -2.008     0.677    -0.404    -0.196    -1.527
  14      -0.006    -0.005     0.011     0.000     0.000     0.001
  15      -0.006    -0.006     0.011    -0.000    -0.000    -0.000
  16      -0.006    -0.005     0.011     0.000    -0.000    -0.000
  17       1.379    -1.977     0.597     0.020     0.006    -1.601
  18      -0.006    -0.005     0.010    -0.000     0.000    -0.000
  19       1.386    -2.353     0.967    -0.174     0.066     1.191
  20      -0.006    -0.007     0.013     0.000    -0.000     0.000
  21      -0.006    -0.006     0.012     0.000    -0.000     0.000
  22      -0.006    -0.006     0.012    -0.000     0.000     0.000
  23      -1.163     0.485     0.678    -1.507     1.304     0.765
  24      -0.006    -0.007     0.012     0.000     0.000    -0.001
  25       1.376    -1.987     0.611     0.019     0.016    -1.597
  26      -0.005    -0.005     0.011    -0.000    -0.000    -0.001
  27      -0.006    -0.005     0.011     0.000     0.000    -0.000
  28      -0.006    -0.006     0.012     0.000     0.000    -0.000
  29       1.390    -2.366     0.975    -0.167     0.040     1.202
  30      -0.006    -0.006     0.011    -0.000     0.000     0.001
  31      -1.176     0.471     0.706    -1.489     1.307     0.761
  32      -0.006    -0.005     0.011    -0.000    -0.000     0.001
  33      -0.006    -0.006     0.011    -0.000     0.000    -0.000
  34      -0.006    -0.005     0.011    -0.000    -0.000    -0.000
  35       0.357    -0.980     0.623    -1.546     0.858     1.325
  36      -0.006    -0.005     0.011     0.000    -0.000    -0.001
  37      -0.006    -0.006     0.012    -0.000    -0.000     0.000
  38      -0.006    -0.006     0.012    -0.000     0.000     0.000
  39      -0.006    -0.005     0.011    -0.000    -0.000     0.000
  40      -0.006    -0.006     0.012     0.000     0.000    -0.000
  41      -0.006    -0.006     0.011    -0.000    -0.000    -0.000
  42      -0.006    -0.005     0.011    -0.000    -0.000    -0.000
  43      -0.006    -0.006     0.012     0.000    -0.000     0.000
  44      -0.006    -0.006     0.012     0.000     0.000     0.000
  45      -0.006    -0.005     0.011     0.000    -0.000     0.000
  46      -0.006    -0.006     0.012    -0.000    -0.000    -0.000
  47      -0.006    -0.006     0.011    -0.000     0.000    -0.000
  48      -0.006    -0.005     0.011     0.000    -0.000    -0.000
  49      -0.031     0.060    -0.029     0.034    -0.008     0.094
  50       0.012    -0.001    -0.010     0.015     0.004    -0.009
  51      -0.007    -0.003     0.010     0.010     0.005     0.024
  52      -0.028    -0.022     0.050    -0.006     0.018    -0.068
  53      -0.003    -0.031     0.034     0.014    -0.051     0.015
  54      -0.034     0.050    -0.016     0.012     0.046     0.070
  55       0.009     0.068    -0.077     0.039    -0.003    -0.054
  56      -0.020    -0.019     0.039    -0.015     0.045     0.021
  57      -0.005    -0.016     0.021    -0.004     0.001    -0.050
  58      -0.009    -0.011     0.020    -0.008    -0.007     0.020
  59      -0.015    -0.015     0.030    -0.004    -0.004    -0.005
  60       0.027     0.018    -0.045    -0.006    -0.010    -0.043
```

In LAK, every nucleus was given a gyromagnetic ratio of 1 MHz/T, so a coupling in MHz, times half of the cell's moment of 12.002 μB, is a field in tesla.

```
Fermi contact (isotropic) hyperfine coupling parameter (MHz)
 -------------------------------------------------------------
  ion      A_pw      A_1PS     A_1AE     A_1c      A_tot
 -------------------------------------------------------------
   1       2.212     2.210     4.471    -2.180     4.474
   2      -0.000    -0.000    -0.000     0.000    -0.000
   3      -0.000    -0.000    -0.000     0.000    -0.000
   4      -0.000    -0.000    -0.000    -0.000    -0.000
   5       2.212     2.210     4.486    -2.180     4.488
   6       0.000     0.000     0.001    -0.000     0.001
   7       2.212     2.210     4.480    -2.180     4.482
   8       0.000     0.000     0.000     0.000     0.000
   9      -0.000    -0.000    -0.000     0.000    -0.000
  10      -0.000    -0.000    -0.000    -0.000    -0.000
  11       2.214     2.212     4.485    -2.182     4.488
  12      -0.000    -0.000     0.000     0.000     0.000
  13       2.210     2.207     4.480    -2.177     4.482
  14      -0.000    -0.000    -0.000     0.000    -0.000
  15      -0.000    -0.000    -0.000    -0.000    -0.000
  16      -0.000    -0.000    -0.000     0.000    -0.000
  17       2.214     2.212     4.493    -2.182     4.496
  18      -0.000    -0.000    -0.000     0.000    -0.000
  19       2.203     2.200     4.447    -2.171     4.450
  20       0.000     0.000     0.001    -0.000     0.001
  21      -0.000    -0.000    -0.000    -0.000    -0.000
  22       0.000     0.000    -0.000    -0.000    -0.000
  23       2.203     2.200     4.423    -2.173     4.425
  24      -0.000    -0.000    -0.000     0.000    -0.000
  25       2.210     2.208     4.494    -2.177     4.496
  26       0.000     0.000     0.001    -0.000     0.001
  27      -0.000    -0.000    -0.000    -0.000    -0.000
  28      -0.000    -0.000    -0.000    -0.000    -0.000
  29       2.221     2.218     4.511    -2.187     4.513
  30       0.000     0.000     0.001    -0.000     0.001
  31       2.215     2.212     4.456    -2.184     4.459
  32      -0.000    -0.000     0.000     0.000     0.000
  33      -0.000    -0.000    -0.000     0.000    -0.000
  34      -0.000    -0.000    -0.000     0.000    -0.000
  35       2.211     2.208     4.490    -2.177     4.492
  36      -0.000    -0.000    -0.000     0.000    -0.000
  37       0.000     0.000     0.001    -0.000     0.001
  38       0.000     0.000     0.001    -0.000     0.001
  39       0.000     0.000     0.000    -0.000     0.000
  40       0.000     0.000     0.000    -0.000     0.000
  41       0.000     0.000     0.001    -0.000     0.001
  42       0.000     0.000     0.001    -0.000     0.001
  43      -0.000    -0.000    -0.000     0.000    -0.000
  44      -0.000    -0.000     0.000     0.000     0.000
  45       0.000     0.000     0.001    -0.000     0.001
  46       0.000     0.000     0.001     0.000     0.001
  47       0.000     0.000     0.001     0.000     0.001
  48       0.000     0.000     0.000    -0.000     0.000
  49      -0.003    -0.003     0.249     0.005     0.249
  50       0.000     0.000    -0.048    -0.000    -0.048
  51       0.000     0.000    -0.042    -0.000    -0.042
  52      -0.002    -0.002     0.135     0.003     0.135
  53      -0.002    -0.002     0.118     0.002     0.118
  54      -0.002    -0.002     0.197     0.004     0.197
  55      -0.003    -0.003     0.219     0.004     0.219
  56      -0.001    -0.001     0.116     0.002     0.116
  57      -0.001    -0.001     0.101     0.002     0.101
  58      -0.000    -0.000    -0.040    -0.000    -0.040
  59      -0.000    -0.000    -0.012     0.000    -0.012
  60      -0.003    -0.003     0.233     0.004     0.233

Dipolar hyperfine coupling parameters (MHz)
 ---------------------------------------------------------------------
  ion      A_xx      A_yy      A_zz      A_xy      A_xz      A_yz
 ---------------------------------------------------------------------
   1      -1.762     0.425     1.337    -1.690     0.255     0.137
   2      -0.006    -0.007     0.012     0.000     0.000    -0.000
   3      -0.006    -0.006     0.012    -0.000     0.000     0.000
   4      -0.006    -0.006     0.012     0.000    -0.000     0.000
   5       1.320    -1.975     0.655    -0.411    -0.184    -1.522
   6      -0.006    -0.007     0.012     0.000    -0.000    -0.000
   7       0.362    -0.991     0.629    -1.537     0.854     1.311
   8      -0.006    -0.005     0.011     0.000     0.000    -0.001
   9      -0.006    -0.005     0.011    -0.000    -0.000    -0.000
  10      -0.006    -0.006     0.012    -0.000    -0.000    -0.000
  11      -1.770     0.437     1.333    -1.697     0.246     0.154
  12      -0.006    -0.006     0.012     0.000    -0.000     0.001
  13       1.323    -1.994     0.671    -0.401    -0.195    -1.516
  14      -0.006    -0.005     0.011     0.000     0.000     0.001
  15      -0.006    -0.006     0.011     0.000    -0.000    -0.000
  16      -0.006    -0.005     0.011     0.000    -0.000    -0.000
  17       1.370    -1.963     0.593     0.020     0.006    -1.589
  18      -0.006    -0.005     0.010    -0.000     0.000    -0.001
  19       1.377    -2.337     0.960    -0.172     0.065     1.183
  20      -0.006    -0.007     0.013     0.000     0.000     0.000
  21      -0.006    -0.006     0.012     0.000    -0.000     0.000
  22      -0.006    -0.006     0.012    -0.000     0.000     0.000
  23      -1.156     0.482     0.674    -1.496     1.295     0.762
  24      -0.006    -0.007     0.012     0.000     0.000    -0.001
  25       1.368    -1.974     0.606     0.018     0.016    -1.586
  26      -0.005    -0.005     0.011    -0.000    -0.000    -0.001
  27      -0.006    -0.005     0.011     0.000     0.000    -0.000
  28      -0.006    -0.006     0.012     0.000     0.000    -0.000
  29       1.381    -2.349     0.968    -0.166     0.040     1.193
  30      -0.005    -0.006     0.011    -0.000     0.000     0.001
  31      -1.168     0.468     0.700    -1.478     1.297     0.757
  32      -0.006    -0.005     0.011    -0.000    -0.000     0.001
  33      -0.006    -0.006     0.011    -0.000     0.000    -0.000
  34      -0.006    -0.005     0.011    -0.000    -0.000    -0.000
  35       0.355    -0.974     0.619    -1.536     0.852     1.316
  36      -0.006    -0.005     0.011     0.000    -0.000    -0.001
  37      -0.006    -0.006     0.012    -0.000    -0.000     0.000
  38      -0.006    -0.006     0.012    -0.000     0.000     0.000
  39      -0.006    -0.005     0.011    -0.000    -0.000     0.000
  40      -0.006    -0.006     0.012     0.000     0.000    -0.000
  41      -0.006    -0.006     0.011    -0.000    -0.000    -0.000
  42      -0.006    -0.005     0.011    -0.000    -0.000    -0.000
  43      -0.006    -0.006     0.012     0.000    -0.000     0.000
  44      -0.006    -0.006     0.012     0.000     0.000     0.000
  45      -0.006    -0.005     0.011     0.000    -0.000     0.000
  46      -0.006    -0.006     0.012    -0.000    -0.000    -0.000
  47      -0.006    -0.006     0.011     0.000     0.000    -0.000
  48      -0.006    -0.005     0.011     0.000    -0.000    -0.000
  49      -0.038     0.064    -0.026     0.043    -0.011     0.112
  50       0.016    -0.003    -0.013     0.019     0.004    -0.013
  51      -0.005    -0.005     0.010     0.012     0.006     0.032
  52      -0.031    -0.024     0.055    -0.010     0.021    -0.078
  53      -0.003    -0.031     0.033     0.016    -0.060     0.014
  54      -0.043     0.052    -0.009     0.009     0.056     0.084
  55       0.015     0.069    -0.084     0.053    -0.006    -0.061
  56      -0.026    -0.018     0.044    -0.016     0.056     0.023
  57      -0.006    -0.016     0.022    -0.003     0.002    -0.062
  58      -0.008    -0.016     0.024    -0.011    -0.008     0.026
  59      -0.016    -0.019     0.035    -0.007    -0.007    -0.009
  60       0.033     0.018    -0.051    -0.011    -0.010    -0.050
```

At Ti2, atom 38 of the table, the tensor's principal values are 8.36, 41.02 and -49.38 V/Å². As 1 V/Å² is 10²⁰ V/m², Vzz = -4.938×10²¹ V/m², and η = |0.836 − (4.102)|/4.938 = 0.66. Its coupling is C_Q = eQVzz/h = 0.02418 × (247) × (-4.938) = -29.493 MHz.

| Site | Atoms | Vzz (10²¹ V/m²) | η |
| --- | --- | --- | --- |
| O1 | 1 | +14.383 ± 0.201 | 0.01 ± <0.01 |
| O2 | 1 | +0.812 ± 0.065 | 0.54 ± 0.09 |
| O3 | 1 | +2.107 ± 0.094 | 0.23 ± 0.10 |
| O4 | 1 | +2.098 ± 0.099 | 0.24 ± 0.10 |
| O5 | 1 | +14.377 ± 0.179 | 0.01 ± <0.01 |
| O6 | 1 | +0.793 ± 0.069 | 0.56 ± 0.07 |
| O7 | 1 | +14.394 ± 0.195 | 0.00 ± <0.01 |
| O8 | 1 | +0.786 ± 0.063 | 0.56 ± 0.09 |
| O9 | 1 | +2.094 ± 0.096 | 0.23 ± 0.10 |
| O10 | 1 | +2.103 ± 0.099 | 0.24 ± 0.10 |
| O11 | 1 | +14.427 ± 0.185 | 0.01 ± <0.01 |
| O12 | 1 | +0.803 ± 0.067 | 0.53 ± 0.08 |
| O13 | 1 | +14.410 ± 0.189 | 0.00 ± <0.01 |
| O14 | 1 | +0.799 ± 0.062 | 0.53 ± 0.09 |
| O15 | 1 | +2.096 ± 0.093 | 0.24 ± 0.09 |
| O16 | 1 | +2.100 ± 0.097 | 0.24 ± 0.10 |
| O17 | 1 | +14.376 ± 0.182 | 0.01 ± <0.01 |
| O18 | 1 | +0.798 ± 0.074 | 0.54 ± 0.08 |
| O19 | 1 | +14.401 ± 0.193 | 0.01 ± <0.01 |
| O20 | 1 | +0.782 ± 0.067 | 0.48 ± 0.10 |
| O21 | 1 | +2.099 ± 0.089 | 0.25 ± 0.09 |
| O22 | 1 | +2.093 ± 0.094 | 0.25 ± 0.10 |
| O23 | 1 | +14.401 ± 0.188 | 0.01 ± <0.01 |
| O24 | 1 | +0.783 ± 0.063 | 0.50 ± 0.08 |
| O25 | 1 | +14.419 ± 0.188 | 0.01 ± <0.01 |
| O26 | 1 | +0.790 ± 0.072 | 0.50 ± 0.08 |
| O27 | 1 | +2.093 ± 0.091 | 0.25 ± 0.09 |
| O28 | 1 | +2.098 ± 0.093 | 0.26 ± 0.09 |
| O29 | 1 | +14.384 ± 0.173 | 0.00 ± <0.01 |
| O30 | 1 | +0.785 ± 0.064 | 0.48 ± 0.09 |
| O31 | 1 | +14.349 ± 0.182 | 0.01 ± <0.01 |
| O32 | 1 | +0.786 ± 0.072 | 0.55 ± 0.08 |
| O33 | 1 | +2.095 ± 0.095 | 0.24 ± 0.09 |
| O34 | 1 | +2.099 ± 0.098 | 0.24 ± 0.10 |
| O35 | 1 | +14.413 ± 0.186 | 0.00 ± <0.01 |
| O36 | 1 | +0.793 ± 0.063 | 0.54 ± 0.08 |
| Ti1 | 1 | -4.921 ± 0.209 | 0.70 ± 0.08 |
| Ti2 | 1 | -4.938 ± 0.237 | 0.66 ± 0.09 |
| Ti3 | 1 | -4.929 ± 0.211 | 0.67 ± 0.08 |
| Ti4 | 1 | -4.906 ± 0.238 | 0.70 ± 0.09 |
| Ti5 | 1 | -4.926 ± 0.213 | 0.67 ± 0.08 |
| Ti6 | 1 | -4.925 ± 0.242 | 0.68 ± 0.09 |
| Ti7 | 1 | -4.927 ± 0.209 | 0.69 ± 0.08 |
| Ti8 | 1 | -4.899 ± 0.239 | 0.70 ± 0.10 |
| Ti9 | 1 | -4.905 ± 0.210 | 0.70 ± 0.08 |
| Ti10 | 1 | -4.929 ± 0.237 | 0.68 ± 0.09 |
| Ti11 | 1 | -4.908 ± 0.213 | 0.69 ± 0.08 |
| Ti12 | 1 | -4.924 ± 0.239 | 0.69 ± 0.09 |
| Xe1 | 1 | +0.452 ± 0.039 | 0.60 ± 0.12 |
| Xe2 | 1 | +1.549 ± 0.073 | 0.88 ± 0.12 |
| Xe3 | 1 | +1.984 ± 0.076 | 0.41 ± 0.05 |
| Xe4 | 1 | +1.176 ± 0.030 | 0.39 ± 0.02 |
| Xe5 | 1 | +1.372 ± 0.052 | 0.28 ± 0.13 |
| Xe6 | 1 | +0.992 ± 0.030 | 0.39 ± 0.10 |
| Xe7 | 1 | -0.901 ± 0.034 | 0.92 ± 0.22 |
| Xe8 | 1 | +1.293 ± 0.059 | 0.23 ± 0.03 |
| Xe9 | 1 | +1.807 ± 0.087 | 0.60 ± 0.05 |
| Xe10 | 1 | +1.545 ± 0.060 | 0.76 ± 0.13 |
| Xe11 | 1 | +1.452 ± 0.068 | 0.33 ± 0.06 |
| Xe12 | 1 | -0.841 ± 0.134 | 0.79 ± 0.15 |

| Site | Nucleus | C_Q (MHz) | Lines with no applied or hyperfine field (MHz) |
| --- | --- | --- | --- |
| O1 | ¹⁷O | -8.90 ± 0.12 | 1.34, 2.67 |
| O2 | ¹⁷O | -0.502 ± 0.041 | 0.096, 0.143 |
| O3 | ¹⁷O | -1.30 ± 0.06 | 0.21, 0.39 |
| O4 | ¹⁷O | -1.30 ± 0.06 | 0.21, 0.39 |
| O5 | ¹⁷O | -8.90 ± 0.11 | 1.33, 2.67 |
| O6 | ¹⁷O | -0.491 ± 0.043 | 0.095, 0.140 |
| O7 | ¹⁷O | -8.91 ± 0.12 | 1.34, 2.67 |
| O8 | ¹⁷O | -0.487 ± 0.039 | 0.095, 0.138 |
| O9 | ¹⁷O | -1.30 ± 0.06 | 0.21, 0.38 |
| O10 | ¹⁷O | -1.30 ± 0.06 | 0.21, 0.39 |
| O11 | ¹⁷O | -8.93 ± 0.11 | 1.34, 2.68 |
| O12 | ¹⁷O | -0.497 ± 0.041 | 0.095, 0.142 |
| O13 | ¹⁷O | -8.92 ± 0.12 | 1.34, 2.68 |
| O14 | ¹⁷O | -0.494 ± 0.038 | 0.094, 0.141 |
| O15 | ¹⁷O | -1.30 ± 0.06 | 0.21, 0.38 |
| O16 | ¹⁷O | -1.30 ± 0.06 | 0.21, 0.39 |
| O17 | ¹⁷O | -8.90 ± 0.11 | 1.33, 2.67 |
| O18 | ¹⁷O | -0.494 ± 0.046 | 0.094, 0.141 |
| O19 | ¹⁷O | -8.91 ± 0.12 | 1.34, 2.67 |
| O20 | ¹⁷O | -0.484 ± 0.041 | 0.089, 0.139 |
| O21 | ¹⁷O | -1.30 ± 0.05 | 0.21, 0.38 |
| O22 | ¹⁷O | -1.30 ± 0.06 | 0.21, 0.38 |
| O23 | ¹⁷O | -8.91 ± 0.12 | 1.34, 2.67 |
| O24 | ¹⁷O | -0.485 ± 0.039 | 0.090, 0.139 |
| O25 | ¹⁷O | -8.93 ± 0.12 | 1.34, 2.68 |
| O26 | ¹⁷O | -0.489 ± 0.045 | 0.091, 0.140 |
| O27 | ¹⁷O | -1.30 ± 0.06 | 0.21, 0.38 |
| O28 | ¹⁷O | -1.30 ± 0.06 | 0.21, 0.38 |
| O29 | ¹⁷O | -8.90 ± 0.11 | 1.34, 2.67 |
| O30 | ¹⁷O | -0.486 ± 0.040 | 0.089, 0.140 |
| O31 | ¹⁷O | -8.88 ± 0.11 | 1.33, 2.66 |
| O32 | ¹⁷O | -0.487 ± 0.045 | 0.094, 0.139 |
| O33 | ¹⁷O | -1.30 ± 0.06 | 0.21, 0.38 |
| O34 | ¹⁷O | -1.30 ± 0.06 | 0.21, 0.39 |
| O35 | ¹⁷O | -8.92 ± 0.12 | 1.34, 2.68 |
| O36 | ¹⁷O | -0.491 ± 0.039 | 0.094, 0.140 |
| Ti1 | ⁴⁹Ti | -29.39 ± 1.25 | 4.33, 3.81, 5.97 |
| Ti2 | ⁴⁹Ti | -29.49 ± 1.42 | 4.18, 3.83, 6.03 |
| Ti3 | ⁴⁹Ti | -29.44 ± 1.26 | 4.20, 3.82, 6.01 |
| Ti4 | ⁴⁹Ti | -29.30 ± 1.42 | 4.33, 3.80, 5.95 |
| Ti5 | ⁴⁹Ti | -29.42 ± 1.27 | 4.22, 3.82, 6.00 |
| Ti6 | ⁴⁹Ti | -29.41 ± 1.44 | 4.25, 3.82, 5.99 |
| Ti7 | ⁴⁹Ti | -29.43 ± 1.25 | 4.31, 3.82, 5.99 |
| Ti8 | ⁴⁹Ti | -29.26 ± 1.43 | 4.33, 3.80, 5.94 |
| Ti9 | ⁴⁹Ti | -29.30 ± 1.25 | 4.31, 3.80, 5.95 |
| Ti10 | ⁴⁹Ti | -29.44 ± 1.41 | 4.25, 3.82, 6.00 |
| Ti11 | ⁴⁹Ti | -29.31 ± 1.27 | 4.30, 3.80, 5.96 |
| Ti12 | ⁴⁹Ti | -29.41 ± 1.43 | 4.29, 3.82, 5.99 |
| Xe1 | ¹³¹Xe | -1.25 ± 0.11 | 0.66 |
| Xe2 | ¹³¹Xe | -4.27 ± 0.20 | 2.39 |
| Xe3 | ¹³¹Xe | -5.47 ± 0.21 | 2.81 |
| Xe4 | ¹³¹Xe | -3.24 ± 0.08 | 1.66 |
| Xe5 | ¹³¹Xe | -3.78 ± 0.14 | 1.92 |
| Xe6 | ¹³¹Xe | -2.73 ± 0.08 | 1.40 |
| Xe7 | ¹³¹Xe | +2.48 ± 0.09 | 1.41 |
| Xe8 | ¹³¹Xe | -3.56 ± 0.16 | 1.80 |
| Xe9 | ¹³¹Xe | -4.98 ± 0.24 | 2.63 |
| Xe10 | ¹³¹Xe | -4.26 ± 0.17 | 2.32 |
| Xe11 | ¹³¹Xe | -4.00 ± 0.19 | 2.04 |
| Xe12 | ¹³¹Xe | +2.32 ± 0.37 | 1.27 |

A contact field is the valence coupling A_tot and the core's A_1c together. The table's values are r²SCAN's, but for its last column. At O29 the field is (4.009 + (-2.199)) × 6.000 = 10.86 T. A negative field opposes the cell's net magnetic moment. Moments are those inside a sphere round each atom.

| Site | Moment (μB) | Valence part (T) | Core part (T) | Contact field (T) | Largest dipolar part (T) | Contact field in LAK (T) |
| --- | --- | --- | --- | --- | --- | --- |
| O1 | +0.581 | +23.87 | -13.15 | +10.72 ± 3.04 | -16.33 | +13.77 |
| O2 | +0.000 | +0.00 | +0.00 | +0.00 ± <0.01 | +0.07 | +0.00 |
| O3 | +0.000 | +0.00 | +0.00 | +0.00 ± <0.01 | +0.07 | +0.00 |
| O4 | +0.000 | +0.00 | +0.00 | +0.00 ± <0.01 | +0.07 | +0.00 |
| O5 | +0.581 | +23.92 | -13.15 | +10.77 ± 3.08 | -16.45 | +13.85 |
| O6 | +0.000 | +0.01 | +0.00 | +0.01 ± <0.01 | +0.07 | +0.01 |
| O7 | +0.581 | +23.90 | -13.15 | +10.75 ± 3.06 | -16.45 | +13.81 |
| O8 | +0.000 | +0.00 | +0.00 | +0.00 ± <0.01 | +0.07 | +0.00 |
| O9 | +0.000 | +0.00 | +0.00 | +0.00 ± <0.01 | +0.07 | +0.00 |
| O10 | +0.000 | +0.00 | +0.00 | +0.00 ± <0.01 | +0.07 | +0.00 |
| O11 | +0.581 | +23.92 | -13.15 | +10.78 ± 3.06 | -16.37 | +13.84 |
| O12 | +0.000 | +0.00 | +0.00 | +0.00 ± <0.01 | +0.07 | +0.00 |
| O13 | +0.580 | +23.86 | -13.13 | +10.73 ± 3.10 | -16.49 | +13.83 |
| O14 | +0.000 | +0.00 | +0.00 | +0.00 ± <0.01 | +0.07 | +0.00 |
| O15 | +0.000 | +0.00 | +0.00 | +0.00 ± <0.01 | +0.07 | +0.00 |
| O16 | +0.000 | +0.00 | +0.00 | +0.00 ± <0.01 | +0.07 | +0.00 |
| O17 | +0.582 | +23.98 | -13.16 | +10.82 ± 3.06 | -16.47 | +13.89 |
| O18 | +0.000 | +0.00 | +0.00 | +0.00 ± <0.01 | +0.06 | +0.00 |
| O19 | +0.579 | +23.71 | -13.10 | +10.61 ± 3.07 | -16.47 | +13.68 |
| O20 | +0.000 | +0.01 | +0.00 | +0.01 ± <0.01 | +0.08 | +0.01 |
| O21 | +0.000 | +0.00 | +0.00 | +0.00 ± <0.01 | +0.07 | +0.00 |
| O22 | +0.000 | +0.00 | +0.00 | +0.00 ± <0.01 | +0.07 | +0.00 |
| O23 | +0.579 | +23.60 | -13.10 | +10.49 ± 3.02 | -16.37 | +13.51 |
| O24 | +0.000 | +0.00 | +0.00 | +0.00 ± <0.01 | +0.07 | +0.00 |
| O25 | +0.580 | +23.95 | -13.12 | +10.82 ± 3.09 | -16.48 | +13.92 |
| O26 | +0.000 | +0.01 | +0.00 | +0.01 ± <0.01 | +0.07 | +0.01 |
| O27 | +0.000 | +0.00 | +0.00 | +0.00 ± <0.01 | +0.07 | +0.00 |
| O28 | +0.000 | +0.00 | +0.00 | +0.00 ± <0.01 | +0.07 | +0.00 |
| O29 | +0.583 | +24.05 | -13.19 | +10.86 ± 3.10 | -16.56 | +13.96 |
| O30 | +0.000 | +0.01 | +0.00 | +0.01 ± <0.01 | +0.07 | +0.01 |
| O31 | +0.582 | +23.80 | -13.18 | +10.62 ± 3.03 | -16.33 | +13.65 |
| O32 | +0.000 | +0.00 | +0.00 | +0.00 ± <0.01 | +0.07 | +0.00 |
| O33 | +0.000 | +0.00 | +0.00 | +0.00 ± <0.01 | +0.07 | +0.00 |
| O34 | +0.000 | +0.00 | +0.00 | +0.00 ± <0.01 | +0.07 | +0.00 |
| O35 | +0.581 | +23.93 | -13.13 | +10.80 ± 3.09 | -16.42 | +13.89 |
| O36 | +0.000 | +0.00 | +0.00 | +0.00 ± <0.01 | +0.07 | +0.00 |
| Ti1 | +0.000 | +0.00 | +0.00 | +0.00 ± 0.01 | +0.07 | +0.01 |
| Ti2 | +0.000 | +0.00 | +0.00 | +0.00 ± 0.01 | +0.07 | +0.01 |
| Ti3 | +0.000 | +0.00 | +0.00 | +0.00 ± <0.01 | +0.07 | +0.00 |
| Ti4 | +0.000 | +0.00 | +0.00 | +0.00 ± <0.01 | +0.07 | +0.00 |
| Ti5 | +0.000 | +0.01 | +0.00 | +0.01 ± <0.01 | +0.07 | +0.01 |
| Ti6 | +0.000 | +0.00 | +0.00 | +0.00 ± 0.01 | +0.07 | +0.01 |
| Ti7 | +0.000 | +0.00 | +0.00 | +0.00 ± <0.01 | +0.07 | +0.00 |
| Ti8 | +0.000 | +0.00 | +0.00 | +0.00 ± <0.01 | +0.07 | +0.00 |
| Ti9 | +0.000 | +0.00 | +0.00 | +0.00 ± 0.01 | +0.07 | +0.01 |
| Ti10 | +0.000 | +0.00 | +0.00 | +0.00 ± 0.01 | +0.07 | +0.01 |
| Ti11 | +0.000 | +0.00 | +0.00 | +0.00 ± 0.01 | +0.07 | +0.01 |
| Ti12 | +0.000 | +0.00 | +0.00 | +0.00 ± <0.01 | +0.07 | +0.00 |
| Xe1 | +0.007 | +1.07 | +0.02 | +1.09 ± 0.43 | +0.74 | +1.52 |
| Xe2 | +0.000 | -0.23 | +0.00 | -0.23 ± 0.06 | +0.13 | -0.29 |
| Xe3 | +0.000 | -0.22 | +0.00 | -0.22 ± 0.04 | +0.19 | -0.25 |
| Xe4 | +0.004 | +0.65 | +0.01 | +0.67 ± 0.16 | +0.56 | +0.83 |
| Xe5 | +0.003 | +0.53 | +0.01 | +0.55 ± 0.17 | +0.42 | +0.72 |
| Xe6 | +0.006 | +0.92 | +0.02 | +0.94 ± 0.27 | +0.62 | +1.21 |
| Xe7 | +0.007 | +0.99 | +0.02 | +1.01 ± 0.32 | +0.61 | +1.34 |
| Xe8 | +0.003 | +0.53 | +0.01 | +0.54 ± 0.17 | +0.39 | +0.71 |
| Xe9 | +0.003 | +0.41 | +0.01 | +0.41 ± 0.20 | +0.34 | +0.62 |
| Xe10 | +0.000 | -0.16 | +0.00 | -0.16 ± 0.08 | +0.19 | -0.24 |
| Xe11 | +0.000 | -0.04 | +0.00 | -0.04 ± 0.03 | +0.18 | -0.07 |
| Xe12 | +0.006 | +0.90 | +0.02 | +0.92 ± 0.50 | -0.41 | +1.42 |

### TiO2, a competing phase

Within 0.02 Å its space group is Pbcn, and its cell of 12 atoms has these vectors in Å, which fix x, y and z: a₁ = (-4.5346, 0.0000, 0.0000); a₂ = (0.0000, 0.0000, -4.8853); a₃ = (0.0000, -5.4972, 0.0000). Each atom's number in VASP's tables for this cell (a supercell has its own), its site and its fractional coordinates are:

```
  1 O1    0.27076 0.91925 0.38249
  2 O1    0.77076 0.08075 0.11751
  3 O1    0.22924 0.41925 0.11751
  4 O1    0.72924 0.58075 0.38249
  5 O1    0.27076 0.41925 0.61751
  6 O1    0.77076 0.58075 0.88249
  7 O1    0.22924 0.91925 0.88249
  8 O1    0.72924 0.08075 0.61751
  9 Ti1   0.50000 0.25000 0.32445
 10 Ti1   0.00000 0.75000 0.17555
 11 Ti1   0.50000 0.75000 0.67555
 12 Ti1   0.00000 0.25000 0.82445
```

| Site | Atoms in the cell | Neighbours (within 1.2 times either atom's nearest, as they are or scaled by covalent radii, with no atom but hydrogen between; a cation among anions lists only those) |
| --- | --- | --- |
| O1 | 8 | 3 Ti at 1.87–2.09 Å |
| Ti1 | 4 | 6 O at 1.87–2.09 Å |

The main run is in r²SCAN, on a 5×5×4 mesh of k-points. Its settings, its last cycles and its gradients are:

```
ENCUT = 600
LASPH = True
EDIFF = 2.4e-06
ISMEAR = 0
SIGMA = 0.03
METAGGA = R2SCAN
LEFG = True

       N       E                     dE             d eps       ncg     rms          rms(c)
DAV:   6    -0.148885498549E+03   -0.25207E-04   -0.16915E-04  6232   0.143E-01    0.648E-03
DAV:   7    -0.148885500249E+03   -0.17006E-05   -0.30079E-05  3872   0.580E-02    0.263E-03
DAV:   8    -0.148885500118E+03    0.13174E-06   -0.62741E-06  3176   0.322E-02
   1 F= -.14888550E+03 E0= -.14888550E+03  d E =-.164486E-13

Electric field gradients (V/A^2)
---------------------------------------------------------------------
 ion       V_xx      V_yy      V_zz      V_xy      V_xz      V_yz
---------------------------------------------------------------------
   1      -5.392     0.376     5.016    23.796    10.055    -3.107
   2      -5.392     0.376     5.016   -23.796   -10.055    -3.107
   3      -5.392     0.376     5.016    23.796   -10.055     3.107
   4      -5.392     0.376     5.016   -23.796    10.055     3.107
   5      -5.392     0.376     5.016   -23.796    10.055     3.107
   6      -5.392     0.376     5.016    23.796   -10.055     3.107
   7      -5.392     0.376     5.016   -23.796   -10.055    -3.107
   8      -5.392     0.376     5.016    23.796    10.055    -3.107
   9     -16.288    28.722   -12.434     0.000     4.732     0.000
  10     -16.288    28.722   -12.434     0.000    -4.732    -0.000
  11     -16.288    28.722   -12.434    -0.000     4.732     0.000
  12     -16.288    28.722   -12.434     0.000    -4.732    -0.000
```

For an error bar it is repeated in LAK, on a 5×5×4 mesh of k-points. Its settings, its last cycles and its gradients are:

```
ENCUT = 600
LASPH = True
EDIFF = 2.4e-06
ISMEAR = 0
SIGMA = 0.03
METAGGA = LAK
LEFG = True

       N       E                     dE             d eps       ncg     rms          rms(c)
DAV:   8    -0.926102658685E+02    0.25856E-04   -0.78271E-05  5560   0.989E-02    0.922E-03
DAV:   9    -0.926102614915E+02    0.43770E-05   -0.81442E-06  3344   0.473E-02    0.398E-03
DAV:  10    -0.926102612779E+02    0.21355E-06   -0.32223E-06  2624   0.311E-02
   1 F= -.92610261E+02 E0= -.92610261E+02  d E =-.222171E-42

Electric field gradients (V/A^2)
---------------------------------------------------------------------
 ion       V_xx      V_yy      V_zz      V_xy      V_xz      V_yz
---------------------------------------------------------------------
   1      -5.141     0.272     4.869    22.992    10.703    -2.963
   2      -5.141     0.272     4.869   -22.992   -10.703    -2.963
   3      -5.141     0.272     4.869    22.992   -10.703     2.963
   4      -5.141     0.272     4.869   -22.992    10.703     2.963
   5      -5.141     0.272     4.869   -22.992    10.703     2.963
   6      -5.141     0.272     4.869    22.992   -10.703     2.963
   7      -5.141     0.272     4.869   -22.992   -10.703    -2.963
   8      -5.141     0.272     4.869    22.992    10.703    -2.963
   9     -15.759    28.533   -12.774     0.000     4.383     0.000
  10     -15.759    28.533   -12.774    -0.000    -4.383    -0.000
  11     -15.759    28.533   -12.774     0.000     4.383     0.000
  12     -15.759    28.533   -12.774     0.000    -4.383    -0.000
```

At Ti1, atom 9 of the table, the tensor's principal values are -9.25, -19.47 and 28.72 V/Å². As 1 V/Å² is 10²⁰ V/m², Vzz = 2.872×10²¹ V/m², and η = |-0.925 − (-1.947)|/2.872 = 0.36. Its coupling is C_Q = eQVzz/h = 0.02418 × (247) × (2.872) = 17.154 MHz.

| Site | Atoms | Vzz (10²¹ V/m²) | η |
| --- | --- | --- | --- |
| O1 | 8 | -2.919 ± 0.060 | 0.55 ± 0.01 |
| Ti1 | 4 | +2.872 ± 0.019 | 0.36 ± 0.03 |

| Site | Nucleus | C_Q (MHz) | Lines with no applied or hyperfine field (MHz) |
| --- | --- | --- | --- |
| O1 | ¹⁷O | +1.81 ± 0.04 | 0.35, 0.51 |
| Ti1 | ⁴⁹Ti | +17.15 ± 0.11 | 1.69, 2.33, 3.63 |

### Xe, a competing phase

Within 0.02 Å its space group is Fm-3m, and its cell of 1 atom has these vectors in Å, which fix x, y and z: a₁ = (0.0000, 3.0654, 3.0654); a₂ = (3.0654, 0.0000, 3.0654); a₃ = (3.0654, 3.0654, 0.0000). Each atom's number in VASP's tables for this cell (a supercell has its own), its site and its fractional coordinates are:

```
  1 Xe1   0.50000 0.50000 0.50000
```

| Site | Atoms in the cell | Neighbours (within 1.2 times either atom's nearest, as they are or scaled by covalent radii, with no atom but hydrogen between; a cation among anions lists only those) |
| --- | --- | --- |
| Xe1 | 1 | 12 Xe at 4.34 Å |

The main run is in r²SCAN, on a 7×7×7 mesh of k-points. Its settings, its last cycles and its gradients are:

```
ENCUT = 600
LASPH = True
EDIFF = 2e-07
ISMEAR = 0
SIGMA = 0.03
METAGGA = R2SCAN
LEFG = True

       N       E                     dE             d eps       ncg     rms          rms(c)
DAV:   4    -0.238501704698E+02   -0.28590E-05   -0.45844E-05  1040   0.239E-02    0.213E-02
DAV:   5    -0.238501741108E+02   -0.36410E-05   -0.26557E-06   880   0.962E-03    0.441E-03
DAV:   6    -0.238501739600E+02    0.15081E-06   -0.19114E-08  1072   0.802E-04
   1 F= -.23850174E+02 E0= -.23850174E+02  d E =-.112062E-10

Electric field gradients (V/A^2)
---------------------------------------------------------------------
 ion       V_xx      V_yy      V_zz      V_xy      V_xz      V_yz
---------------------------------------------------------------------
   1       0.000     0.000    -0.000    -0.000    -0.000    -0.000
```

For an error bar it is repeated in LAK, on a 7×7×7 mesh of k-points. Its settings, its last cycles and its gradients are:

```
ENCUT = 600
LASPH = True
EDIFF = 2e-07
ISMEAR = 0
SIGMA = 0.03
METAGGA = LAK
LEFG = True

       N       E                     dE             d eps       ncg     rms          rms(c)
DAV:   6     0.361127428497E+02    0.21568E-05   -0.53217E-07  1072   0.517E-03    0.475E-04
DAV:   7     0.361127434285E+02    0.57881E-06   -0.15607E-08   992   0.853E-04    0.102E-04
DAV:   8     0.361127433687E+02   -0.59840E-07   -0.20385E-08   880   0.725E-04
   1 F= 0.36112743E+02 E0= 0.36112743E+02  d E =-.194385E-18

Electric field gradients (V/A^2)
---------------------------------------------------------------------
 ion       V_xx      V_yy      V_zz      V_xy      V_xz      V_yz
---------------------------------------------------------------------
   1       0.000     0.000    -0.000    -0.000    -0.000    -0.000
```

Every gradient is under 0.005×10²¹ V/m², which is the numerical noise.

| Site | Atoms | Vzz (10²¹ V/m²) | η |
| --- | --- | --- | --- |
| Xe1 | 1 | +0.000 ± <0.001 | none |

### O2, a competing phase

Within 0.02 Å its space group is P1, and its cell of 8 atoms has these vectors in Å, which fix x, y and z: a₁ = (3.2378, 0.0032, -0.0905); a₂ = (0.0017, 3.9106, 0.0059); a₃ = (-0.3368, 0.0111, 10.4219). Each atom's number in VASP's tables for this cell (a supercell has its own), its site and its fractional coordinates are:

```
  1 O1    0.45704 0.51048 0.53681
  2 O2    0.44622 0.49116 0.03719
  3 O3    0.95678 0.21404 0.78971
  4 O4    0.94999 0.78331 0.28937
  5 O5    0.53931 0.71294 0.96346
  6 O6    0.53349 0.28317 0.46353
  7 O7    0.04456 0.00502 0.21584
  8 O8    0.04803 0.99628 0.71444
```

| Site | Atoms in the cell | Neighbours (within 1.2 times either atom's nearest, as they are or scaled by covalent radii, with no atom but hydrogen between; a cation among anions lists only those) |
| --- | --- | --- |
| O1 | 1 | 1 O at 1.21 Å |
| O2 | 1 | 1 O at 1.21 Å |
| O3 | 1 | 1 O at 1.21 Å |
| O4 | 1 | 1 O at 1.21 Å |
| O5 | 1 | 1 O at 1.21 Å |
| O6 | 1 | 1 O at 1.21 Å |
| O7 | 1 | 1 O at 1.21 Å |
| O8 | 1 | 1 O at 1.21 Å |

The main run is in r²SCAN, on a 7×6×3 mesh of k-points. Its settings, its last cycles and its gradients are:

```
ENCUT = 600
LASPH = True
EDIFF = 1.6e-06
ISMEAR = 0
SIGMA = 0.03
ISPIN = 2
METAGGA = R2SCAN
LEFG = True
LHYPERFINE = True
NGYROMAG = 1

       N       E                     dE             d eps       ncg     rms          rms(c)
DAV:  14    -0.483126305634E+02   -0.40034E-04   -0.87456E-05 14108   0.862E-02    0.184E-02
DAV:  15    -0.483126345219E+02   -0.39586E-05   -0.24088E-05 12568   0.453E-02    0.680E-03
DAV:  16    -0.483126344051E+02    0.11680E-06   -0.19310E-06  8596   0.148E-02
   1 F= -.48312634E+02 E0= -.48312634E+02  d E =-.207838E-34  mag=     8.0000

Electric field gradients (V/A^2)
---------------------------------------------------------------------
 ion       V_xx      V_yy      V_zz      V_xy      V_xz      V_yz
---------------------------------------------------------------------
   1     -60.860    44.585    16.276   -35.835   -30.961   101.614
   2     -56.005    38.791    17.214    41.961   -37.408   -99.442
   3     -56.233    35.086    21.147   -40.277   -37.735   100.324
   4     -55.156    38.733    16.424    42.385   -37.985   -99.399
   5     -55.663    38.814    16.848    41.796   -37.544   -99.657
   6     -60.537    44.610    15.926   -35.668   -31.141   101.807
   7     -55.535    38.716    16.819    42.559   -37.871   -99.171
   8     -56.619    35.079    21.540   -40.471   -37.588   100.069
```

For an error bar it is repeated in LAK, on a 7×6×3 mesh of k-points. Its settings, its last cycles and its gradients are:

```
ENCUT = 600
LASPH = True
EDIFF = 1.6e-06
ISMEAR = 0
SIGMA = 0.03
ISPIN = 2
METAGGA = LAK
LEFG = True
LHYPERFINE = True
NGYROMAG = 1

       N       E                     dE             d eps       ncg     rms          rms(c)
DAV:  18    -0.385894866152E+02   -0.16417E-05   -0.53812E-07  7800   0.118E-02    0.187E-03
DAV:  19    -0.385894905909E+02   -0.39757E-05   -0.62696E-07  8216   0.951E-03    0.462E-04
DAV:  20    -0.385894907565E+02   -0.16564E-06   -0.16023E-07  6236   0.622E-03
   1 F= -.38589491E+02 E0= -.38589491E+02  d E =-.435235E-34  mag=     8.0000

Electric field gradients (V/A^2)
---------------------------------------------------------------------
 ion       V_xx      V_yy      V_zz      V_xy      V_xz      V_yz
---------------------------------------------------------------------
   1     -60.189    44.041    16.148   -35.388   -30.604   100.250
   2     -55.275    38.258    17.017    41.466   -36.983   -98.122
   3     -55.387    34.560    20.826   -39.631   -37.405    99.058
   4     -54.290    38.128    16.162    41.746   -37.657   -98.159
   5     -54.750    38.222    16.527    41.175   -37.210   -98.401
   6     -59.511    43.909    15.601   -35.119   -30.911   100.539
   7     -54.872    38.182    16.690    42.024   -37.432   -97.864
   8     -56.003    34.573    21.430   -39.967   -37.141    98.721
```

In r²SCAN, every nucleus was given a gyromagnetic ratio of 1 MHz/T, so a coupling in MHz, times half of the cell's moment of 8.000 μB, is a field in tesla.

```
Fermi contact (isotropic) hyperfine coupling parameter (MHz)
 -------------------------------------------------------------
  ion      A_pw      A_1PS     A_1AE     A_1c      A_tot
 -------------------------------------------------------------
   1       3.308     3.309     6.018    -3.295     6.018
   2       3.309     3.309     6.012    -3.295     6.012
   3       3.305     3.305     6.002    -3.292     6.001
   4       3.304     3.304     5.995    -3.291     5.994
   5       3.304     3.304     6.003    -3.291     6.003
   6       3.305     3.306     6.010    -3.292     6.010
   7       3.309     3.309     6.012    -3.295     6.011
   8       3.307     3.308     6.007    -3.294     6.007

Dipolar hyperfine coupling parameters (MHz)
 ---------------------------------------------------------------------
  ion      A_xx      A_yy      A_zz      A_xy      A_xz      A_yz
 ---------------------------------------------------------------------
   1       1.741    -1.271    -0.469     1.025     0.892    -2.910
   2       1.601    -1.108    -0.494    -1.201     1.078     2.852
   3       1.612    -1.007    -0.606     1.156     1.081    -2.863
   4       1.582    -1.110    -0.472    -1.216     1.087     2.837
   5       1.596    -1.111    -0.484    -1.199     1.075     2.844
   6       1.734    -1.276    -0.458     1.022     0.892    -2.903
   7       1.588    -1.106    -0.482    -1.219     1.091     2.845
   8       1.618    -1.002    -0.617     1.159     1.082    -2.869
```

In LAK, every nucleus was given a gyromagnetic ratio of 1 MHz/T, so a coupling in MHz, times half of the cell's moment of 8.000 μB, is a field in tesla.

```
Fermi contact (isotropic) hyperfine coupling parameter (MHz)
 -------------------------------------------------------------
  ion      A_pw      A_1PS     A_1AE     A_1c      A_tot
 -------------------------------------------------------------
   1       3.329     3.325     6.764    -3.278     6.768
   2       3.329     3.325     6.756    -3.279     6.760
   3       3.326     3.322     6.753    -3.275     6.757
   4       3.325     3.321     6.747    -3.275     6.751
   5       3.325     3.321     6.756    -3.274     6.760
   6       3.326     3.322     6.762    -3.275     6.766
   7       3.329     3.325     6.758    -3.279     6.762
   8       3.327     3.323     6.749    -3.277     6.753

Dipolar hyperfine coupling parameters (MHz)
 ---------------------------------------------------------------------
  ion      A_xx      A_yy      A_zz      A_xy      A_xz      A_yz
 ---------------------------------------------------------------------
   1       1.726    -1.260    -0.465     1.018     0.887    -2.891
   2       1.588    -1.098    -0.490    -1.193     1.071     2.834
   3       1.601    -0.999    -0.602     1.148     1.075    -2.845
   4       1.571    -1.102    -0.469    -1.208     1.082     2.820
   5       1.583    -1.102    -0.481    -1.190     1.069     2.827
   6       1.721    -1.265    -0.455     1.015     0.888    -2.885
   7       1.574    -1.097    -0.478    -1.210     1.084     2.827
   8       1.605    -0.992    -0.613     1.151     1.075    -2.851
```

At O6, atom 6 of the table, the tensor's principal values are -71.49, -72.56 and 144.04 V/Å². As 1 V/Å² is 10²⁰ V/m², Vzz = 14.404×10²¹ V/m², and η = |-7.149 − (-7.256)|/14.404 = 0.01. Its coupling is C_Q = eQVzz/h = 0.02418 × (-25.6) × (14.404) = -8.916 MHz.

| Site | Atoms | Vzz (10²¹ V/m²) | η |
| --- | --- | --- | --- |
| O1 | 1 | +14.397 ± 0.185 | 0.00 ± <0.01 |
| O2 | 1 | +14.384 ± 0.186 | 0.00 ± <0.01 |
| O3 | 1 | +14.390 ± 0.187 | 0.01 ± <0.01 |
| O4 | 1 | +14.388 ± 0.186 | 0.01 ± <0.01 |
| O5 | 1 | +14.391 ± 0.188 | 0.01 ± <0.01 |
| O6 | 1 | +14.404 ± 0.190 | 0.01 ± <0.01 |
| O7 | 1 | +14.382 ± 0.184 | 0.00 ± <0.01 |
| O8 | 1 | +14.383 ± 0.185 | 0.00 ± <0.01 |

| Site | Nucleus | C_Q (MHz) | Lines with no applied or hyperfine field (MHz) |
| --- | --- | --- | --- |
| O1 | ¹⁷O | -8.91 ± 0.11 | 1.34, 2.67 |
| O2 | ¹⁷O | -8.90 ± 0.11 | 1.34, 2.67 |
| O3 | ¹⁷O | -8.91 ± 0.12 | 1.34, 2.67 |
| O4 | ¹⁷O | -8.91 ± 0.12 | 1.34, 2.67 |
| O5 | ¹⁷O | -8.91 ± 0.12 | 1.34, 2.67 |
| O6 | ¹⁷O | -8.92 ± 0.12 | 1.34, 2.67 |
| O7 | ¹⁷O | -8.90 ± 0.11 | 1.34, 2.67 |
| O8 | ¹⁷O | -8.90 ± 0.11 | 1.34, 2.67 |

A contact field is the valence coupling A_tot and the core's A_1c together. The table's values are r²SCAN's, but for its last column. At O1 the field is (6.018 + (-3.295)) × 4.000 = 10.89 T. A negative field opposes the cell's net magnetic moment. Moments are those inside a sphere round each atom.

| Site | Moment (μB) | Valence part (T) | Core part (T) | Contact field (T) | Largest dipolar part (T) | Contact field in LAK (T) |
| --- | --- | --- | --- | --- | --- | --- |
| O1 | +0.583 | +24.07 | -13.18 | +10.89 ± 3.07 | -16.49 | +13.96 |
| O2 | +0.583 | +24.05 | -13.18 | +10.87 ± 3.06 | -16.50 | +13.92 |
| O3 | +0.582 | +24.00 | -13.17 | +10.84 ± 3.09 | -16.46 | +13.93 |
| O4 | +0.582 | +23.98 | -13.16 | +10.81 ± 3.09 | -16.45 | +13.90 |
| O5 | +0.582 | +24.01 | -13.16 | +10.85 ± 3.10 | -16.45 | +13.94 |
| O6 | +0.582 | +24.04 | -13.17 | +10.87 ± 3.09 | -16.45 | +13.96 |
| O7 | +0.583 | +24.04 | -13.18 | +10.86 ± 3.07 | -16.50 | +13.93 |
| O8 | +0.583 | +24.03 | -13.18 | +10.85 ± 3.05 | -16.49 | +13.90 |

### Pictures

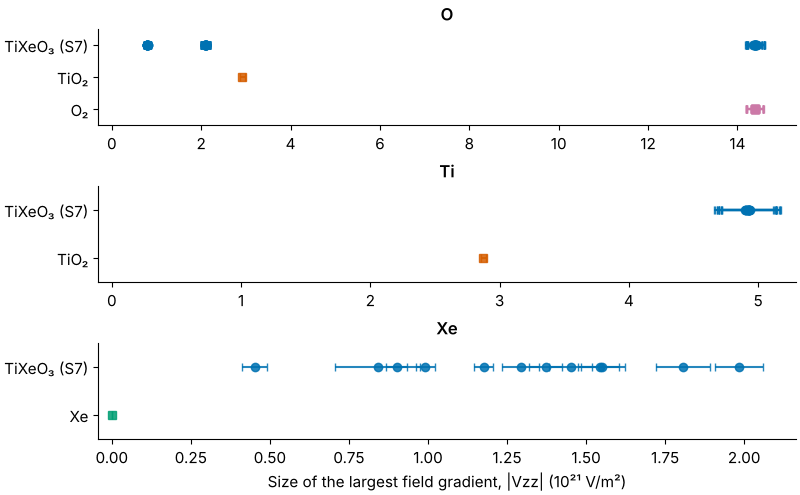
The size of the largest principal field gradient, |Vzz|, at each site of TiXeO3 (S7), as circles, and of its competing phases, as squares, in VASP's r²SCAN. A bar is the change to LAK. Each element has its own scale.

### Wall times

Each is the whole time from the start to the converged result. Like runs can differ several times over from one machine to another.

```
VASP, r²SCAN, field gradients and hyperfine couplings with parallel spins, TiXeO3 (S7), 60 atoms, 600 eV, 3×3×1 k-points: 40.2 min on 60 virtual CPU cores (Intel(R) Xeon(R) Processor)
VASP, LAK, field gradients and hyperfine couplings with parallel spins, TiXeO3 (S7), 60 atoms, 600 eV, 3×3×1 k-points: 29.4 min on 60 virtual CPU cores (AMD EPYC)
VASP, r²SCAN, field gradients, TiO2, 12 atoms, 600 eV, 5×5×4 k-points: 1.2 min on 16 virtual CPU cores (AMD EPYC)
VASP, LAK, field gradients, TiO2, 12 atoms, 600 eV, 5×5×4 k-points: 1.1 min on 16 virtual CPU cores (Intel(R) Xeon(R) Processor)
VASP, r²SCAN, field gradients, Xe, 1 atoms, 600 eV, 7×7×7 k-points: 0.27 min on 16 virtual CPU cores (Intel(R) Xeon(R) Processor)
VASP, LAK, field gradients, Xe, 1 atoms, 600 eV, 7×7×7 k-points: 0.28 min on 16 virtual CPU cores (AMD EPYC)
VASP, r²SCAN, field gradients and hyperfine couplings with parallel spins, O2, 8 atoms, 600 eV, 7×6×3 k-points: 3.8 min on 16 virtual CPU cores (AMD EPYC)
VASP, LAK, field gradients and hyperfine couplings with parallel spins, O2, 8 atoms, 600 eV, 7×6×3 k-points: 1.7 min on 16 virtual CPU cores (AMD EPYC)
```

Further known sources of error: the PAW files or their frozen cores.

## Core-level photoemission of TiXeO3, polymorph S7

A core electron's binding energy is the cost of taking it out, and has two parts. The first is the depth of its level in the ground state, which follows the electrostatic potential at the atom. The second is the energy that the other electrons gain as they screen the hole. The second's change between crystals can outweigh the first's, so both are calculated. What the hole adds to the depth is E(hole) − E(ground) + the level in that supercell + the images' correction, or in a metal less the Fermi level in place of that correction. Softer PAW files move the zero of all levels, so a supercell's level differs from that in the crystal's own cell.

The depths come from the crystal's own cell, in r²SCAN at a cutoff of 500 eV, on the structure that r²SCAN+rVV10 relaxed. They are repeated in LAK, a meta-GGA of another design, for an error bar. A level includes exchange and correlation, and feels the potential over its own shell, so its shifts differ from shell to shell, and from those of the electrostatic potential at the core. The holes are made one at a time in supercells, in the same functional at 450 eV with the atoms held, and with softer PAW files for the atoms that only screen. They are made on sites that are picked to differ in depth and in neighbours, and each other site takes the screening of the one that is most like it in both.

Every energy with a hole holds a constant of that atom's PAW file, so the sums below aren't binding energies, and only their differences between crystals or sites have meaning. Each crystal's energies are counted from its own valence top, or from its Fermi level if it has no gap. A spectrometer counts from the Fermi level, whose place in a gap depends on the sample, so a measurement would shift all of one insulator's lines together, and their spacings are the safer test. Spin–orbit partners, multiplets and satellites aren't calculated.

Polymorph S7 has the space group P1 and 60 atoms in its cell.

Spins in S7 are parallel (ferromagnetic), as relaxed, which need not be the lowest order; in O2 are parallel (ferromagnetic), as relaxed, which need not be the lowest order. No phase here has a Hubbard U.

For reference, TiO2, Xe and O2 are relaxed in the same way and put through the same calculation. They made up the lowest mixture of competing phases at 0 K in the learned potential of the structure search. DFT may favour another mixture, so a sample that split could hold other phases, with other spectra.

### TiXeO3, polymorph S7

Within 0.02 Å its space group is P1, and its cell of 60 atoms has these vectors in Å, which fix x, y and z: a₁ = (7.4197, 0.0011, 0.0028); a₂ = (0.0039, 8.9718, 0.0059); a₃ = (1.6256, 0.8430, 20.6032). Each atom's number in VASP's tables for this cell (a supercell has its own), its site and its fractional coordinates are:

(This output is printed above, under “Field gradients and hyperfine fields at the nuclei of TiXeO3, polymorph S7”.)

(This table is printed above, under “Field gradients and hyperfine fields at the nuclei of TiXeO3, polymorph S7”.)

The ground state in r²SCAN, on a 3×3×1 mesh, where the highest filled level is at -1.1107 and the lowest empty one at 1.1406 eV. Its core levels, by atom, are:

```
       N       E                     dE             d eps       ncg     rms          rms(c)
DAV:  28    -0.802560198233E+03    0.22042E-05   -0.13053E-05  4288   0.228E-02
   1 F= -.80256020E+03 E0= -.80256020E+03  d E =-.167650E-15  mag=    11.9998

the core state eigenenergies are
   1-  1s   -521.6283
   2-  1s   -519.0556
   3-  1s   -519.2567
   4-  1s   -519.2605
   5-  1s   -521.6291
   6-  1s   -519.0593
   7-  1s   -521.6170
   8-  1s   -519.0604
   9-  1s   -519.2606
  10-  1s   -519.2580
  11-  1s   -521.6246
  12-  1s   -519.0570
  13-  1s   -521.6228
  14-  1s   -519.0623
  15-  1s   -519.2585
  16-  1s   -519.2587
  17-  1s   -521.5914
  18-  1s   -519.0616
  19-  1s   -521.6087
  20-  1s   -519.0611
  21-  1s   -519.2583
  22-  1s   -519.2606
  23-  1s   -521.6637
  24-  1s   -519.0640
  25-  1s   -521.5839
  26-  1s   -519.0637
  27-  1s   -519.2598
  28-  1s   -519.2590
  29-  1s   -521.6065
  30-  1s   -519.0605
  31-  1s   -521.6681
  32-  1s   -519.0625
  33-  1s   -519.2596
  34-  1s   -519.2593
  35-  1s   -521.6162
  36-  1s   -519.0619
  37-  1s  -4909.6989  2s   -547.4160  2p   -455.2764
  38-  1s  -4909.6971  2s   -547.4144  2p   -455.2747
  39-  1s  -4909.6950  2s   -547.4125  2p   -455.2729
  40-  1s  -4909.6980  2s   -547.4149  2p   -455.2753
  41-  1s  -4909.6956  2s   -547.4129  2p   -455.2732
  42-  1s  -4909.6974  2s   -547.4145  2p   -455.2749
  43-  1s  -4909.6998  2s   -547.4169  2p   -455.2773
  44-  1s  -4909.6977  2s   -547.4140  2p   -455.2745
  45-  1s  -4909.6959  2s   -547.4125  2p   -455.2730
  46-  1s  -4909.6976  2s   -547.4150  2p   -455.2753
  47-  1s  -4909.6981  2s   -547.4144  2p   -455.2748
  48-  1s  -4909.7005  2s   -547.4166  2p   -455.2771
  49-  1s -34488.7943  2s  -5390.7602  2p  -4843.1055  3s  -1110.0197  3p   -931.9679
       3d   -668.2162  4s   -200.9614  4p   -143.9969  4d    -60.3533
  50-  1s -34488.7867  2s  -5390.7538  2p  -4843.0989  3s  -1110.0151  3p   -931.9633
       3d   -668.2114  4s   -200.9600  4p   -143.9959  4d    -60.3532
  51-  1s -34488.7843  2s  -5390.7515  2p  -4843.0966  3s  -1110.0129  3p   -931.9612
       3d   -668.2093  4s   -200.9581  4p   -143.9940  4d    -60.3514
  52-  1s -34488.7989  2s  -5390.7661  2p  -4843.1111  3s  -1110.0274  3p   -931.9756
       3d   -668.2238  4s   -200.9724  4p   -144.0084  4d    -60.3657
  53-  1s -34488.7845  2s  -5390.7518  2p  -4843.0968  3s  -1110.0133  3p   -931.9616
       3d   -668.2097  4s   -200.9588  4p   -143.9948  4d    -60.3522
  54-  1s -34488.7887  2s  -5390.7546  2p  -4843.0998  3s  -1110.0139  3p   -931.9622
       3d   -668.2105  4s   -200.9554  4p   -143.9910  4d    -60.3473
  55-  1s -34488.7698  2s  -5390.7364  2p  -4843.0816  3s  -1109.9967  3p   -931.9450
       3d   -668.1932  4s   -200.9400  4p   -143.9758  4d    -60.3325
  56-  1s -34488.7882  2s  -5390.7551  2p  -4843.1002  3s  -1110.0161  3p   -931.9644
       3d   -668.2125  4s   -200.9605  4p   -143.9964  4d    -60.3535
  57-  1s -34488.7926  2s  -5390.7594  2p  -4843.1045  3s  -1110.0201  3p   -931.9683
       3d   -668.2165  4s   -200.9641  4p   -144.0000  4d    -60.3570
  58-  1s -34488.7858  2s  -5390.7529  2p  -4843.0980  3s  -1110.0141  3p   -931.9624
       3d   -668.2105  4s   -200.9590  4p   -143.9949  4d    -60.3522
  59-  1s -34488.8042  2s  -5390.7710  2p  -4843.1161  3s  -1110.0318  3p   -931.9800
       3d   -668.2282  4s   -200.9758  4p   -144.0117  4d    -60.3687
  60-  1s -34488.8041  2s  -5390.7702  2p  -4843.1154  3s  -1110.0298  3p   -931.9780
       3d   -668.2263  4s   -200.9717  4p   -144.0073  4d    -60.3638
```

The ground state in LAK, on a 3×3×1 mesh, where the highest filled level is at -1.1108 and the lowest empty one at 1.2957 eV. Its core levels, by atom, are:

```
       N       E                     dE             d eps       ncg     rms          rms(c)
DAV:  45     0.101190947413E+03    0.40679E-06   -0.41067E-07  3576   0.515E-03
   1 F= 0.10119095E+03 E0= 0.10119095E+03  d E =-.263829E-58  mag=    11.9999

the core state eigenenergies are
   1-  1s   -522.3575
   2-  1s   -519.6974
   3-  1s   -519.8425
   4-  1s   -519.8430
   5-  1s   -522.3517
   6-  1s   -519.7059
   7-  1s   -522.3469
   8-  1s   -519.7036
   9-  1s   -519.8462
  10-  1s   -519.8405
  11-  1s   -522.3524
  12-  1s   -519.7033
  13-  1s   -522.3475
  14-  1s   -519.7058
  15-  1s   -519.8436
  16-  1s   -519.8403
  17-  1s   -522.3182
  18-  1s   -519.7075
  19-  1s   -522.3510
  20-  1s   -519.7027
  21-  1s   -519.8431
  22-  1s   -519.8405
  23-  1s   -522.3973
  24-  1s   -519.7112
  25-  1s   -522.3120
  26-  1s   -519.7060
  27-  1s   -519.8442
  28-  1s   -519.8399
  29-  1s   -522.3470
  30-  1s   -519.7072
  31-  1s   -522.3997
  32-  1s   -519.7060
  33-  1s   -519.8453
  34-  1s   -519.8410
  35-  1s   -522.3432
  36-  1s   -519.7103
  37-  1s  -4917.9639  2s   -551.3131  2p   -459.5176
  38-  1s  -4917.9609  2s   -551.3109  2p   -459.5153
  39-  1s  -4917.9598  2s   -551.3095  2p   -459.5140
  40-  1s  -4917.9616  2s   -551.3112  2p   -459.5156
  41-  1s  -4917.9609  2s   -551.3102  2p   -459.5147
  42-  1s  -4917.9615  2s   -551.3113  2p   -459.5157
  43-  1s  -4917.9648  2s   -551.3140  2p   -459.5185
  44-  1s  -4917.9612  2s   -551.3104  2p   -459.5148
  45-  1s  -4917.9613  2s   -551.3100  2p   -459.5145
  46-  1s  -4917.9612  2s   -551.3113  2p   -459.5157
  47-  1s  -4917.9630  2s   -551.3114  2p   -459.5159
  48-  1s  -4917.9645  2s   -551.3133  2p   -459.5178
  49-  1s -34513.9334  2s  -5405.2220  2p  -4858.7033  3s  -1115.8951  3p   -938.0255
       3d   -675.0634  4s   -204.0266  4p   -146.9495  4d    -62.8126
  50-  1s -34513.9023  2s  -5405.1930  2p  -4858.6740  3s  -1115.8694  3p   -937.9998
       3d   -675.0374  4s   -204.0067  4p   -146.9303  4d    -62.7948
  51-  1s -34513.8991  2s  -5405.1899  2p  -4858.6709  3s  -1115.8665  3p   -937.9969
       3d   -675.0345  4s   -204.0040  4p   -146.9276  4d    -62.7922
  52-  1s -34513.9129  2s  -5405.2037  2p  -4858.6847  3s  -1115.8803  3p   -938.0107
       3d   -675.0483  4s   -204.0178  4p   -146.9414  4d    -62.8060
  53-  1s -34513.9000  2s  -5405.1910  2p  -4858.6720  3s  -1115.8678  3p   -937.9982
       3d   -675.0357  4s   -204.0057  4p   -146.9292  4d    -62.7939
  54-  1s -34513.9290  2s  -5405.2176  2p  -4858.6989  3s  -1115.8906  3p   -938.0210
       3d   -675.0590  4s   -204.0219  4p   -146.9448  4d    -62.8079
  55-  1s -34513.9068  2s  -5405.1961  2p  -4858.6773  3s  -1115.8703  3p   -938.0007
       3d   -675.0386  4s   -204.0037  4p   -146.9268  4d    -62.7903
  56-  1s -34513.9057  2s  -5405.1962  2p  -4858.6773  3s  -1115.8724  3p   -938.0027
       3d   -675.0404  4s   -204.0091  4p   -146.9326  4d    -62.7971
  57-  1s -34513.9083  2s  -5405.1987  2p  -4858.6798  3s  -1115.8746  3p   -938.0050
       3d   -675.0427  4s   -204.0110  4p   -146.9345  4d    -62.7988
  58-  1s -34513.9017  2s  -5405.1924  2p  -4858.6734  3s  -1115.8688  3p   -937.9992
       3d   -675.0368  4s   -204.0060  4p   -146.9295  4d    -62.7940
  59-  1s -34513.9203  2s  -5405.2107  2p  -4858.6918  3s  -1115.8866  3p   -938.0170
       3d   -675.0547  4s   -204.0230  4p   -146.9465  4d    -62.8108
  60-  1s -34513.9386  2s  -5405.2274  2p  -4858.7087  3s  -1115.9009  3p   -938.0313
       3d   -675.0692  4s   -204.0331  4p   -146.9560  4d    -62.8193
```

A level's depth is the highest filled level less its own energy:

| Site | Shell | Depth in r²SCAN (eV) | Depth in LAK (eV) |
| --- | --- | --- | --- |
| O1 | 1s | 520.518 | 521.247 |
| O2 | 1s | 517.945 | 518.587 |
| O3 | 1s | 518.146 | 518.732 |
| O4 | 1s | 518.150 | 518.732 |
| O5 | 1s | 520.518 | 521.241 |
| O6 | 1s | 517.949 | 518.595 |
| O7 | 1s | 520.506 | 521.236 |
| O8 | 1s | 517.950 | 518.593 |
| O9 | 1s | 518.150 | 518.735 |
| O10 | 1s | 518.147 | 518.730 |
| O11 | 1s | 520.514 | 521.242 |
| O12 | 1s | 517.946 | 518.592 |
| O13 | 1s | 520.512 | 521.237 |
| O14 | 1s | 517.952 | 518.595 |
| O15 | 1s | 518.148 | 518.733 |
| O16 | 1s | 518.148 | 518.729 |
| O17 | 1s | 520.481 | 521.207 |
| O18 | 1s | 517.951 | 518.597 |
| O19 | 1s | 520.498 | 521.240 |
| O20 | 1s | 517.950 | 518.592 |
| O21 | 1s | 518.148 | 518.732 |
| O22 | 1s | 518.150 | 518.730 |
| O23 | 1s | 520.553 | 521.286 |
| O24 | 1s | 517.953 | 518.600 |
| O25 | 1s | 520.473 | 521.201 |
| O26 | 1s | 517.953 | 518.595 |
| O27 | 1s | 518.149 | 518.733 |
| O28 | 1s | 518.148 | 518.729 |
| O29 | 1s | 520.496 | 521.236 |
| O30 | 1s | 517.950 | 518.596 |
| O31 | 1s | 520.557 | 521.289 |
| O32 | 1s | 517.952 | 518.595 |
| O33 | 1s | 518.149 | 518.734 |
| O34 | 1s | 518.149 | 518.730 |
| O35 | 1s | 520.506 | 521.232 |
| O36 | 1s | 517.951 | 518.599 |
| Ti1 | 2p | 454.166 | 458.407 |
| Ti2 | 2p | 454.164 | 458.405 |
| Ti3 | 2p | 454.162 | 458.403 |
| Ti4 | 2p | 454.165 | 458.405 |
| Ti5 | 2p | 454.162 | 458.404 |
| Ti6 | 2p | 454.164 | 458.405 |
| Ti7 | 2p | 454.167 | 458.408 |
| Ti8 | 2p | 454.164 | 458.404 |
| Ti9 | 2p | 454.162 | 458.404 |
| Ti10 | 2p | 454.165 | 458.405 |
| Ti11 | 2p | 454.164 | 458.405 |
| Ti12 | 2p | 454.166 | 458.407 |
| Xe1 | 3d | 667.106 | 673.953 |
| Xe2 | 3d | 667.101 | 673.927 |
| Xe3 | 3d | 667.099 | 673.924 |
| Xe4 | 3d | 667.113 | 673.938 |
| Xe5 | 3d | 667.099 | 673.925 |
| Xe6 | 3d | 667.100 | 673.948 |
| Xe7 | 3d | 667.083 | 673.928 |
| Xe8 | 3d | 667.102 | 673.930 |
| Xe9 | 3d | 667.106 | 673.932 |
| Xe10 | 3d | 667.100 | 673.926 |
| Xe11 | 3d | 667.118 | 673.944 |
| Xe12 | 3d | 667.116 | 673.958 |

Its holes are made in a supercell of 120 atoms, in which a hole's images lie at least 11.6 Å away. The electron leaves the cell, whose charge a uniform background cancels.

The charge's images are screened by the electrons' permittivity, which r²SCAN gives, for independent particles and at zero frequency, as:

```
  frequency dependent      REAL DIELECTRIC FUNCTION (independent particle, no local field effects) density-density
     E(ev)        X           Y           Z
  ------------------------------------------------
    0.000000    3.124412    3.721711    2.897407
```

Only the diagonal is shown and used.

With it, Ewald's sum for a point charge in this supercell gives 0.372 eV, which the images have taken off the hole's energy and is added back.

A hole in O5's 1s shell, on a 2×2×1 mesh, with a net moment of 24 μB before it. The atom's own moment goes from 0.58 to 0.19 μB. The net moment is held, since making a hole flips no spin. The hole pulls an empty level down to the valence top or below it, and the gap, which is negative if an empty level of one spin lies under a filled one of the other, goes from 2.16 to -0.67 eV. Electrons flow into that level, and the charge may spread. The settings with the hole are below, and then the last cycles without it and with it.

```
ENCUT = 450
LREAL = Auto
NBANDS = 462
ISMEAR = 0
SIGMA = 0.1
ISPIN = 2
METAGGA = R2SCAN
ICORELEVEL = 2
CLNT = 1
CLN = 1
CLL = 0
CLZ = 1
NELECT = 864.0
NUPDOWN = 24

       N       E                     dE             d eps       ncg     rms          rms(c)
DAV:  34    -0.154453211518E+04    0.13696E-02   -0.31206E-03  8565   0.962E-02    0.148E-01
DAV:  35    -0.154453210825E+04    0.69363E-05   -0.53107E-04  5850   0.320E-02
   1 F= -.15445321E+04 E0= -.15445321E+04  d E =-.301815E-11  mag=    24.0346
the core state eigenenergies are
   1-  1s   -522.3944

       N       E                     dE             d eps       ncg     rms          rms(c)
DAV:   4    -0.166709611403E+04   -0.30430E-03   -0.67473E-04  5970   0.407E-02    0.507E-01
DAV:   5    -0.166709613295E+04   -0.18920E-04   -0.34664E-04  5670   0.286E-02
   1 F= -.16670961E+04 E0= -.16670511E+04  d E =-.899837E-01  mag=    24.0000
```

VASP's list of core levels for the supercell without the hole has it at -522.3944 eV. So the hole adds (-1667.051) − (-1544.532) + (-522.394) + 0.372 = -644.542 eV to the level's depth.

A hole in O34's 1s shell, on a 2×2×1 mesh, with a net moment of 24 μB before it. The net moment is held, since making a hole flips no spin. The settings with the hole are below, and then the last cycles without it and with it.

```
ENCUT = 450
LREAL = Auto
NBANDS = 462
ISMEAR = 0
SIGMA = 0.03
ISPIN = 2
METAGGA = R2SCAN
ICORELEVEL = 2
CLNT = 1
CLN = 1
CLL = 0
CLZ = 1
NELECT = 864.0
NUPDOWN = 24

       N       E                     dE             d eps       ncg     rms          rms(c)
DAV:  47    -0.154443704708E+04    0.14437E-03   -0.80058E-04  7245   0.547E-02    0.264E-02
DAV:  48    -0.154443706580E+04   -0.18719E-04   -0.26499E-04  5295   0.218E-02
   1 F= -.15444371E+04 E0= -.15444371E+04  d E =-.775956E-12  mag=    24.0012
the core state eigenenergies are
   1-  1s   -520.0785

       N       E                     dE             d eps       ncg     rms          rms(c)
DAV:  24    -0.166980371660E+04    0.20748E-03   -0.13509E-03  7860   0.650E-02    0.703E-02
DAV:  25    -0.166980367928E+04    0.37319E-04   -0.37280E-04  6765   0.424E-02
   1 F= -.16698037E+04 E0= -.16698037E+04  d E =-.119950E-20  mag=    24.0000
```

VASP's list of core levels for the supercell without the hole has it at -520.0785 eV. So the hole adds (-1669.804) − (-1544.437) + (-520.078) + 0.372 = -645.073 eV to the level's depth.

A hole in Ti11's 2p shell, on a 2×2×1 mesh, with a net moment of 24 μB before it. The net moment is held, since making a hole flips no spin. The hole pulls an empty level down to the valence top or below it, and the gap, which is negative if an empty level of one spin lies under a filled one of the other, goes from 2.25 to 0.01 eV. Electrons flow into that level, and the charge may spread. The settings with the hole are below, and then the last cycles without it and with it.

```
ENCUT = 450
LREAL = Auto
NBANDS = 463
ISMEAR = 0
SIGMA = 0.03
ISPIN = 2
NELECT = 866.0
METAGGA = R2SCAN
ICORELEVEL = 2
CLNT = 2
CLN = 2
CLL = 1
CLZ = 1
NUPDOWN = 24

       N       E                     dE             d eps       ncg     rms          rms(c)
DAV:   4    -0.154685983255E+04   -0.67309E-05   -0.33193E-05  4620   0.222E-02    0.936E-03
DAV:   5    -0.154685983526E+04   -0.27076E-05   -0.26002E-05  4605   0.217E-02
   1 F= -.15468598E+04 E0= -.15468598E+04  d E =-.113434E-37  mag=    24.0000
the core state eigenenergies are
  73-  1s  -4910.3002  2s   -548.0415  2p   -455.8989

       N       E                     dE             d eps       ncg     rms          rms(c)
DAV:   5    -0.178679745868E+04    0.29957E-03   -0.53074E-03  8190   0.166E-01    0.963E-01
DAV:   6    -0.178679746740E+04   -0.87160E-05   -0.13109E-04  5085   0.291E-02
   1 F= -.17867975E+04 E0= -.17867862E+04  d E =-.225649E-01  mag=    24.0000
```

VASP's list of core levels for the supercell without the hole has it at -455.8989 eV. So the hole adds (-1786.786) − (-1546.860) + (-455.899) + 0.372 = -695.453 eV to the level's depth.

A hole in Xe2's 3d shell, on a 2×2×1 mesh, with a net moment of 24 μB before it. The net moment is held, since making a hole flips no spin. The settings with the hole are below, and then the last cycles without it and with it.

```
ENCUT = 450
LREAL = Auto
NBANDS = 462
ISMEAR = 0
SIGMA = 0.03
ISPIN = 2
METAGGA = R2SCAN
ICORELEVEL = 2
CLNT = 3
CLN = 3
CLL = 2
CLZ = 1
NELECT = 864.0
NUPDOWN = 24

       N       E                     dE             d eps       ncg     rms          rms(c)
DAV:  46    -0.154444987222E+04    0.13564E-03   -0.49141E-04  6112   0.578E-02    0.538E-02
DAV:  47    -0.154444985109E+04    0.21136E-04   -0.39651E-04  5656   0.306E-02
   1 F= -.15444499E+04 E0= -.15444499E+04  d E =-.691494E-32  mag=    24.0039
the core state eigenenergies are
  97-  1s -34489.4425  2s  -5391.4095  2p  -4843.7546  3s  -1110.6704  3p   -932.6187
       3d   -668.8668  4s   -201.6149  4p   -144.6508  4d    -61.0080

       N       E                     dE             d eps       ncg     rms          rms(c)
DAV:  17    -0.154096960967E+04    0.15363E-03   -0.54601E-04  6520   0.430E-02    0.437E-02
DAV:  18    -0.154096951235E+04    0.97320E-04   -0.23815E-04  5128   0.409E-02
   1 F= -.15409695E+04 E0= -.15409695E+04  d E =-.114820E-30  mag=    24.0000
```

VASP's list of core levels for the supercell without the hole has it at -668.8668 eV. So the hole adds (-1540.970) − (-1544.450) + (-668.867) + 0.372 = -665.015 eV to the level's depth.

A hole in Xe4's 3d shell, on a 2×2×1 mesh, with a net moment of 24 μB before it. The net moment is held, since making a hole flips no spin. The settings with the hole are below, and then the last cycles without it and with it.

```
ENCUT = 450
LREAL = Auto
NBANDS = 462
ISMEAR = 0
SIGMA = 0.03
ISPIN = 2
METAGGA = R2SCAN
ICORELEVEL = 2
CLNT = 3
CLN = 3
CLL = 2
CLZ = 1
NELECT = 864.0
NUPDOWN = 24

       N       E                     dE             d eps       ncg     rms          rms(c)
DAV:  46    -0.154444986315E+04    0.15417E-03   -0.46236E-04  6016   0.567E-02    0.532E-02
DAV:  47    -0.154444984592E+04    0.17227E-04   -0.38462E-04  5616   0.301E-02
   1 F= -.15444498E+04 E0= -.15444498E+04  d E =-.579249E-32  mag=    24.0040
the core state eigenenergies are
  97-  1s -34489.4572  2s  -5391.4240  2p  -4843.7692  3s  -1110.6850  3p   -932.6332
       3d   -668.8813  4s   -201.6293  4p   -144.6652  4d    -61.0223

       N       E                     dE             d eps       ncg     rms          rms(c)
DAV:  17    -0.154096964967E+04    0.17282E-03   -0.42274E-04  5952   0.461E-02    0.248E-02
DAV:  18    -0.154096957525E+04    0.74413E-04   -0.28634E-04  5312   0.395E-02
   1 F= -.15409696E+04 E0= -.15409696E+04  d E =-.194584E-11  mag=    24.0000
```

VASP's list of core levels for the supercell without the hole has it at -668.8813 eV. So the hole adds (-1540.970) − (-1544.450) + (-668.881) + 0.372 = -665.029 eV to the level's depth.

| Site | Depth (eV) | Hole taken from | What it adds (eV) | Sum (eV) |
| --- | --- | --- | --- | --- |
| O1 | 520.518 | O5 | -644.542 | -124.024 |
| O2 | 517.945 | O34 | -645.073 | -127.128 |
| O3 | 518.146 | O34 | -645.073 | -126.927 |
| O4 | 518.150 | O34 | -645.073 | -126.923 |
| O5 | 520.518 | O5 | -644.542 | -124.023 |
| O6 | 517.949 | O34 | -645.073 | -127.125 |
| O7 | 520.506 | O5 | -644.542 | -124.035 |
| O8 | 517.950 | O34 | -645.073 | -127.124 |
| O9 | 518.150 | O34 | -645.073 | -126.923 |
| O10 | 518.147 | O34 | -645.073 | -126.926 |
| O11 | 520.514 | O5 | -644.542 | -124.028 |
| O12 | 517.946 | O34 | -645.073 | -127.127 |
| O13 | 520.512 | O5 | -644.542 | -124.029 |
| O14 | 517.952 | O34 | -645.073 | -127.122 |
| O15 | 518.148 | O34 | -645.073 | -126.925 |
| O16 | 518.148 | O34 | -645.073 | -126.925 |
| O17 | 520.481 | O5 | -644.542 | -124.061 |
| O18 | 517.951 | O34 | -645.073 | -127.122 |
| O19 | 520.498 | O5 | -644.542 | -124.044 |
| O20 | 517.950 | O34 | -645.073 | -127.123 |
| O21 | 518.148 | O34 | -645.073 | -126.926 |
| O22 | 518.150 | O34 | -645.073 | -126.923 |
| O23 | 520.553 | O5 | -644.542 | -123.989 |
| O24 | 517.953 | O34 | -645.073 | -127.120 |
| O25 | 520.473 | O5 | -644.542 | -124.068 |
| O26 | 517.953 | O34 | -645.073 | -127.120 |
| O27 | 518.149 | O34 | -645.073 | -126.924 |
| O28 | 518.148 | O34 | -645.073 | -126.925 |
| O29 | 520.496 | O5 | -644.542 | -124.046 |
| O30 | 517.950 | O34 | -645.073 | -127.123 |
| O31 | 520.557 | O5 | -644.542 | -123.984 |
| O32 | 517.952 | O34 | -645.073 | -127.121 |
| O33 | 518.149 | O34 | -645.073 | -126.924 |
| O34 | 518.149 | O34 | -645.073 | -126.925 |
| O35 | 520.506 | O5 | -644.542 | -124.036 |
| O36 | 517.951 | O34 | -645.073 | -127.122 |
| Ti1 | 454.166 | Ti11 | -695.453 | -241.288 |
| Ti2 | 454.164 | Ti11 | -695.453 | -241.289 |
| Ti3 | 454.162 | Ti11 | -695.453 | -241.291 |
| Ti4 | 454.165 | Ti11 | -695.453 | -241.289 |
| Ti5 | 454.162 | Ti11 | -695.453 | -241.291 |
| Ti6 | 454.164 | Ti11 | -695.453 | -241.289 |
| Ti7 | 454.167 | Ti11 | -695.453 | -241.287 |
| Ti8 | 454.164 | Ti11 | -695.453 | -241.290 |
| Ti9 | 454.162 | Ti11 | -695.453 | -241.291 |
| Ti10 | 454.165 | Ti11 | -695.453 | -241.289 |
| Ti11 | 454.164 | Ti11 | -695.453 | -241.289 |
| Ti12 | 454.166 | Ti11 | -695.453 | -241.287 |
| Xe1 | 667.106 | Xe2 | -665.015 | 2.091 |
| Xe2 | 667.101 | Xe2 | -665.015 | 2.086 |
| Xe3 | 667.099 | Xe2 | -665.015 | 2.084 |
| Xe4 | 667.113 | Xe4 | -665.029 | 2.084 |
| Xe5 | 667.099 | Xe4 | -665.029 | 2.070 |
| Xe6 | 667.100 | Xe2 | -665.015 | 2.085 |
| Xe7 | 667.083 | Xe2 | -665.015 | 2.068 |
| Xe8 | 667.102 | Xe4 | -665.029 | 2.073 |
| Xe9 | 667.106 | Xe2 | -665.015 | 2.091 |
| Xe10 | 667.100 | Xe2 | -665.015 | 2.085 |
| Xe11 | 667.118 | Xe4 | -665.029 | 2.088 |
| Xe12 | 667.116 | Xe4 | -665.029 | 2.086 |

### TiO2, a competing phase

Within 0.02 Å its space group is Pbcn, and its cell of 12 atoms has these vectors in Å, which fix x, y and z: a₁ = (-4.5346, 0.0000, 0.0000); a₂ = (0.0000, 0.0000, -4.8853); a₃ = (0.0000, -5.4972, 0.0000). Each atom's number in VASP's tables for this cell (a supercell has its own), its site and its fractional coordinates are:

(This output is printed above, under “Field gradients and hyperfine fields at the nuclei of TiXeO3, polymorph S7”.)

| Site | Atoms in the cell | Neighbours (within 1.2 times either atom's nearest, as they are or scaled by covalent radii, with no atom but hydrogen between; a cation among anions lists only those) |
| --- | --- | --- |
| O1 | 8 | 3 Ti at 1.87–2.09 Å |
| Ti1 | 4 | 6 O at 1.87–2.09 Å |

The ground state in r²SCAN, on a 5×5×4 mesh, where the highest filled level is at 5.1360 and the lowest empty one at 8.2229 eV. Its core levels, by atom, are:

```
       N       E                     dE             d eps       ncg     rms          rms(c)
DAV:   8    -0.148838465764E+03    0.20260E-06   -0.86367E-06  3216   0.363E-02
   1 F= -.14883847E+03 E0= -.14883847E+03  d E =-.148277E-20

the core state eigenenergies are
   1-  1s   -511.7525
   2-  1s   -511.7525
   3-  1s   -511.7525
   4-  1s   -511.7525
   5-  1s   -511.7525
   6-  1s   -511.7525
   7-  1s   -511.7525
   8-  1s   -511.7525
   9-  1s  -4902.7028  2s   -540.4896  2p   -448.3447
  10-  1s  -4902.7028  2s   -540.4896  2p   -448.3447
  11-  1s  -4902.7028  2s   -540.4896  2p   -448.3447
  12-  1s  -4902.7028  2s   -540.4896  2p   -448.3447
```

The ground state in LAK, on a 5×5×4 mesh, where the highest filled level is at 5.3357 and the lowest empty one at 8.5530 eV. Its core levels, by atom, are:

```
       N       E                     dE             d eps       ncg     rms          rms(c)
DAV:   9    -0.925575670284E+02   -0.10096E-05   -0.47560E-06  2944   0.308E-02
   1 F= -.92557567E+02 E0= -.92557567E+02  d E =-.236260E-22

the core state eigenenergies are
   1-  1s   -512.1713
   2-  1s   -512.1713
   3-  1s   -512.1713
   4-  1s   -512.1713
   5-  1s   -512.1713
   6-  1s   -512.1713
   7-  1s   -512.1713
   8-  1s   -512.1713
   9-  1s  -4910.8141  2s   -544.2315  2p   -452.4317
  10-  1s  -4910.8141  2s   -544.2315  2p   -452.4317
  11-  1s  -4910.8141  2s   -544.2315  2p   -452.4317
  12-  1s  -4910.8141  2s   -544.2315  2p   -452.4317
```

A level's depth is the highest filled level less its own energy:

| Site | Shell | Depth in r²SCAN (eV) | Depth in LAK (eV) |
| --- | --- | --- | --- |
| O1 | 1s | 516.889 | 517.507 |
| Ti1 | 2p | 453.481 | 457.767 |

Its holes are made in a supercell of 48 atoms, in which a hole's images lie at least 8.6 Å away. The electron leaves the cell, whose charge a uniform background cancels.

The charge's images are screened by the electrons' permittivity, which r²SCAN gives, for independent particles and at zero frequency, as:

```
  frequency dependent      REAL DIELECTRIC FUNCTION (independent particle, no local field effects) density-density
     E(ev)        X           Y           Z          XY          YZ          ZX
  --------------------------------------------------------------------------------------------------------------
    0.000000    7.266341    6.185312    6.934123    0.000000    0.000000   -0.000000
```

With it, Ewald's sum for a point charge in this supercell gives 0.390 eV, which the images have taken off the hole's energy and is added back.

A hole in O1's 1s shell, on a 3×3×3 mesh. The settings with the hole are below, and then the last cycles without it and with it.

```
ENCUT = 450
LREAL = Auto
NBANDS = 184
ISMEAR = 0
SIGMA = 0.03
METAGGA = R2SCAN
ICORELEVEL = 2
CLNT = 1
CLN = 1
CLL = 0
CLZ = 1
NELECT = 352.0

       N       E                     dE             d eps       ncg     rms          rms(c)
DAV:   7    -0.556821533565E+03    0.18350E-03   -0.10896E-03  6616   0.130E-01    0.482E-02
DAV:   8    -0.556821514053E+03    0.19512E-04   -0.31846E-04  4632   0.643E-02
   1 F= -.55682151E+03 E0= -.55682151E+03  d E =-.465489E-25
the core state eigenenergies are
   1-  1s   -514.0011

       N       E                     dE             d eps       ncg     rms          rms(c)
DAV:  14    -0.688791777112E+03   -0.75308E-04   -0.13993E-03  6120   0.985E-02    0.542E-02
DAV:  15    -0.688791739148E+03    0.37964E-04   -0.20787E-04  4144   0.597E-02
   1 F= -.68879174E+03 E0= -.68879174E+03  d E =-.222027E-27
```

VASP's list of core levels for the supercell without the hole has it at -514.0011 eV. So the hole adds (-688.792) − (-556.822) + (-514.001) + 0.390 = -645.582 eV to the level's depth.

A hole in Ti1's 2p shell, on a 3×3×3 mesh. The settings with the hole are below, and then the last cycles without it and with it.

```
ENCUT = 450
LREAL = Auto
NBANDS = 185
ISMEAR = 0
SIGMA = 0.03
NELECT = 354.0
METAGGA = R2SCAN
ICORELEVEL = 2
CLNT = 2
CLN = 2
CLL = 1
CLZ = 1

       N       E                     dE             d eps       ncg     rms          rms(c)
DAV:   9    -0.559227288124E+03    0.70892E-04   -0.35909E-04  4000   0.819E-02    0.336E-02
DAV:  10    -0.559227268191E+03    0.19933E-04   -0.86468E-05  2192   0.620E-02
   1 F= -.55922727E+03 E0= -.55922727E+03  d E =-.356215E-40
the core state eigenenergies are
  33-  1s  -4904.6842  2s   -542.4955  2p   -450.3476

       N       E                     dE             d eps       ncg     rms          rms(c)
DAV:  15    -0.805049565034E+03    0.24784E-04   -0.77802E-04  4792   0.965E-02    0.333E-02
DAV:  16    -0.805049582281E+03   -0.17247E-04   -0.11753E-04  2336   0.503E-02
   1 F= -.80504958E+03 E0= -.80504958E+03  d E =-.283955E-16
```

VASP's list of core levels for the supercell without the hole has it at -450.3476 eV. So the hole adds (-805.050) − (-559.227) + (-450.348) + 0.390 = -695.780 eV to the level's depth.

| Site | Depth (eV) | Hole taken from | What it adds (eV) | Sum (eV) |
| --- | --- | --- | --- | --- |
| O1 | 516.889 | O1 | -645.582 | -128.693 |
| Ti1 | 453.481 | Ti1 | -695.780 | -242.300 |

### Xe, a competing phase

Within 0.02 Å its space group is Fm-3m, and its cell of 1 atom has these vectors in Å, which fix x, y and z: a₁ = (0.0000, 3.0654, 3.0654); a₂ = (3.0654, 0.0000, 3.0654); a₃ = (3.0654, 3.0654, 0.0000). Each atom's number in VASP's tables for this cell (a supercell has its own), its site and its fractional coordinates are:

```
  1 Xe1   0.50000 0.50000 0.50000
```

| Site | Atoms in the cell | Neighbours (within 1.2 times either atom's nearest, as they are or scaled by covalent radii, with no atom but hydrogen between; a cation among anions lists only those) |
| --- | --- | --- |
| Xe1 | 1 | 12 Xe at 4.34 Å |

The ground state in r²SCAN, on a 7×7×7 mesh, where the highest filled level is at -4.0806 and the lowest empty one at 2.8734 eV. Its core levels, by atom, are:

```
       N       E                     dE             d eps       ncg     rms          rms(c)
DAV:   6    -0.238501550707E+02    0.96689E-07   -0.19947E-08  1120   0.801E-04
   1 F= -.23850155E+02 E0= -.23850155E+02  d E =-.882743E-11

the core state eigenenergies are
   1-  1s -34491.2546  2s  -5393.2214  2p  -4845.5665  3s  -1112.4823  3p   -934.4305
       3d   -670.6787  4s   -203.4267  4p   -146.4625  4d    -62.8196
```

The ground state in LAK, on a 7×7×7 mesh, where the highest filled level is at -4.0243 and the lowest empty one at 2.6195 eV. Its core levels, by atom, are:

```
       N       E                     dE             d eps       ncg     rms          rms(c)
DAV:   8     0.361157079204E+02   -0.15652E-07   -0.16933E-08   816   0.635E-04
   1 F= 0.36115708E+02 E0= 0.36115708E+02  d E =-.785467E-19

the core state eigenenergies are
   1-  1s -34516.3936  2s  -5407.6841  2p  -4861.1651  3s  -1118.3602  3p   -940.4906
       3d   -677.5283  4s   -206.4971  4p   -149.4206  4d    -65.2849
```

A level's depth is the highest filled level less its own energy:

| Site | Shell | Depth in r²SCAN (eV) | Depth in LAK (eV) |
| --- | --- | --- | --- |
| Xe1 | 3d | 666.598 | 673.504 |

Its holes are made in a supercell of 27 atoms, in which a hole's images lie at least 13.0 Å away. The electron leaves the cell, whose charge a uniform background cancels.

The charge's images are screened by the electrons' permittivity, which r²SCAN gives, for independent particles and at zero frequency, as:

```
  frequency dependent      REAL DIELECTRIC FUNCTION (independent particle, no local field effects) density-density
     E(ev)        X           Y           Z          XY          YZ          ZX
  --------------------------------------------------------------------------------------------------------------
    0.000000    2.459175    2.459175    2.459175    0.000000    0.000000   -0.000000
```

With it, Ewald's sum for a point charge in this supercell gives 0.730 eV, which the images have taken off the hole's energy and is added back.

A hole in Xe1's 3d shell, on a 2×2×2 mesh. The settings with the hole are below, and then the last cycles without it and with it.

```
ENCUT = 450
LREAL = Auto
NBANDS = 116
ISMEAR = 0
SIGMA = 0.03
METAGGA = R2SCAN
ICORELEVEL = 2
CLNT = 1
CLN = 3
CLL = 2
CLZ = 1
NELECT = 216.0

       N       E                     dE             d eps       ncg     rms          rms(c)
DAV:   5    -0.643950543131E+03   -0.11766E-03   -0.56631E-05   616   0.289E-02    0.189E-02
DAV:   6    -0.643950547909E+03   -0.47780E-05   -0.11413E-05   608   0.922E-03
   1 F= -.64395055E+03 E0= -.64395055E+03  d E =-.349603E-14
the core state eigenenergies are
   1-  1s -34491.2525  2s  -5393.2194  2p  -4845.5645  3s  -1112.4805  3p   -934.4288
       3d   -670.6769  4s   -203.4252  4p   -146.4611  4d    -62.8184

       N       E                     dE             d eps       ncg     rms          rms(c)
DAV:  13    -0.638895031303E+03   -0.16755E-03   -0.64667E-04  1000   0.715E-02    0.430E-02
DAV:  14    -0.638895005376E+03    0.25927E-04   -0.77862E-05   632   0.223E-02
   1 F= -.63889501E+03 E0= -.63889501E+03  d E =-.275558E-23
```

VASP's list of core levels for the supercell without the hole has it at -670.6769 eV. So the hole adds (-638.895) − (-643.951) + (-670.677) + 0.730 = -664.892 eV to the level's depth.

| Site | Depth (eV) | Hole taken from | What it adds (eV) | Sum (eV) |
| --- | --- | --- | --- | --- |
| Xe1 | 666.598 | Xe1 | -664.892 | 1.707 |

### O2, a competing phase

Within 0.02 Å its space group is P1, and its cell of 8 atoms has these vectors in Å, which fix x, y and z: a₁ = (3.2378, 0.0032, -0.0905); a₂ = (0.0017, 3.9106, 0.0059); a₃ = (-0.3368, 0.0111, 10.4219). Each atom's number in VASP's tables for this cell (a supercell has its own), its site and its fractional coordinates are:

```
  1 O1    0.45704 0.51048 0.53681
  2 O2    0.44622 0.49116 0.03719
  3 O3    0.95678 0.21404 0.78971
  4 O4    0.94999 0.78331 0.28937
  5 O5    0.53931 0.71294 0.96346
  6 O6    0.53349 0.28317 0.46353
  7 O7    0.04456 0.00502 0.21584
  8 O8    0.04803 0.99628 0.71444
```

(This table is printed above, under “Field gradients and hyperfine fields at the nuclei of TiXeO3, polymorph S7”.)

The ground state in r²SCAN, on a 7×6×3 mesh, where the highest filled level is at -2.1445 and the lowest empty one at 0.1119 eV. Its core levels, by atom, are:

```
       N       E                     dE             d eps       ncg     rms          rms(c)
DAV:  21    -0.482822119550E+02    0.79692E-06   -0.49952E-08  6016   0.264E-03
   1 F= -.48282212E+02 E0= -.48282212E+02  d E =-.467687E-20  mag=     8.0000

the core state eigenenergies are
   1-  1s   -522.8192
   2-  1s   -522.8196
   3-  1s   -522.8183
   4-  1s   -522.8158
   5-  1s   -522.8162
   6-  1s   -522.8153
   7-  1s   -522.8195
   8-  1s   -522.8229
```

The ground state in LAK, on a 7×6×3 mesh, where the highest filled level is at -2.2251 and the lowest empty one at 0.1105 eV. Its core levels, by atom, are:

```
       N       E                     dE             d eps       ncg     rms          rms(c)
DAV:  19    -0.385870406747E+02   -0.72141E-06   -0.50076E-07  7136   0.837E-03
   1 F= -.38587041E+02 E0= -.38587041E+02  d E =-.155881E-33  mag=     8.0000

the core state eigenenergies are
   1-  1s   -523.6334
   2-  1s   -523.6348
   3-  1s   -523.6347
   4-  1s   -523.6321
   5-  1s   -523.6327
   6-  1s   -523.6292
   7-  1s   -523.6348
   8-  1s   -523.6386
```

A level's depth is the highest filled level less its own energy:

| Site | Shell | Depth in r²SCAN (eV) | Depth in LAK (eV) |
| --- | --- | --- | --- |
| O1 | 1s | 520.675 | 521.408 |
| O2 | 1s | 520.675 | 521.410 |
| O3 | 1s | 520.674 | 521.410 |
| O4 | 1s | 520.671 | 521.407 |
| O5 | 1s | 520.672 | 521.408 |
| O6 | 1s | 520.671 | 521.404 |
| O7 | 1s | 520.675 | 521.410 |
| O8 | 1s | 520.678 | 521.413 |

Its holes are made in a supercell of 48 atoms, in which a hole's images lie at least 8.5 Å away. The electron leaves the cell, whose charge a uniform background cancels.

The charge's images are screened by the electrons' permittivity, which r²SCAN gives, for independent particles and at zero frequency, as:

```
  frequency dependent      REAL DIELECTRIC FUNCTION (independent particle, no local field effects) density-density
     E(ev)        X           Y           Z
  ------------------------------------------------
    0.000000    1.661417    2.182475    2.067033
```

Only the diagonal is shown and used.

With it, Ewald's sum for a point charge in this supercell gives 1.119 eV, which the images have taken off the hole's energy and is added back.

A hole in O3's 1s shell, on a 3×2×2 mesh, with a net moment of 48 μB before it. The atom's own moment goes from 0.58 to 0.33 μB. The net moment is held, since making a hole flips no spin. The hole pulls an empty level down to the valence top or below it, and the gap, which is negative if an empty level of one spin lies under a filled one of the other, goes from 2.27 to -3.93 eV. Electrons flow into that level, and the charge may spread. The settings with the hole are below, and then the last cycles without it and with it.

```
ENCUT = 450
LREAL = Auto
NBANDS = 176
ISMEAR = 0
SIGMA = 0.1
ISPIN = 2
METAGGA = R2SCAN
ICORELEVEL = 2
CLNT = 1
CLN = 1
CLL = 0
CLZ = 1
NELECT = 288.0
NUPDOWN = 48

       N       E                     dE             d eps       ncg     rms          rms(c)
DAV:  14    -0.285382161566E+03    0.14194E-04   -0.55333E-04  6288   0.736E-02    0.498E-02
DAV:  15    -0.285382160319E+03    0.12464E-05   -0.17932E-04  4650   0.378E-02
   1 F= -.28538216E+03 E0= -.28538216E+03  d E =-.393895E-11  mag=    48.0000
the core state eigenenergies are
   1-  1s   -523.6549

       N       E                     dE             d eps       ncg     rms          rms(c)
DAV:  32    -0.405139076710E+03    0.39713E-03   -0.35091E-04  5055   0.521E-02    0.522E-01
DAV:  33    -0.405139098495E+03   -0.21785E-04   -0.11904E-05  3669   0.124E-02
   1 F= -.40513910E+03 E0= -.40512330E+03  d E =-.316016E-01  mag=    48.0000
```

VASP's list of core levels for the supercell without the hole has it at -523.6549 eV. So the hole adds (-405.123) − (-285.382) + (-523.655) + 1.119 = -642.277 eV to the level's depth.

| Site | Depth (eV) | Hole taken from | What it adds (eV) | Sum (eV) |
| --- | --- | --- | --- | --- |
| O1 | 520.675 | O3 | -642.277 | -121.602 |
| O2 | 520.675 | O3 | -642.277 | -121.602 |
| O3 | 520.674 | O3 | -642.277 | -121.603 |
| O4 | 520.671 | O3 | -642.277 | -121.606 |
| O5 | 520.672 | O3 | -642.277 | -121.605 |
| O6 | 520.671 | O3 | -642.277 | -121.606 |
| O7 | 520.675 | O3 | -642.277 | -121.602 |
| O8 | 520.678 | O3 | -642.277 | -121.599 |

### Shifts

The mean of O's sums in TiO2, weighted by atoms, is -128.693 eV. So O1's line lies at -124.024 − (-128.693) = +4.67 eV from it. The column without the hole is the same difference of the depths alone, and the error bar is how much that changes in LAK.

| Element | Reference | Mean of its sums (eV) |
| --- | --- | --- |
| O | TiO2 | -128.693 |
| Ti | TiO2 | -242.300 |
| Xe | Xe | 1.707 |

| Line | Phase | Site | Atoms | Reference | Shift (eV) | That shell's level, without the hole (eV) | Own hole |
| --- | --- | --- | --- | --- | --- | --- | --- |
| O 1s | S7 | O1 | 1 | TiO2 | +4.67 ± 0.48 | +3.63 | no |
| O 1s | S7 | O2 | 1 | TiO2 | +1.56 ± 0.40 | +1.06 | no |
| O 1s | S7 | O3 | 1 | TiO2 | +1.77 ± 0.40 | +1.26 | no |
| O 1s | S7 | O4 | 1 | TiO2 | +1.77 ± 0.41 | +1.26 | no |
| O 1s | S7 | O5 | 1 | TiO2 | +4.67 ± 0.48 | +3.63 | yes |
| O 1s | S7 | O6 | 1 | TiO2 | +1.57 ± 0.40 | +1.06 | no |
| O 1s | S7 | O7 | 1 | TiO2 | +4.66 ± 0.48 | +3.62 | no |
| O 1s | S7 | O8 | 1 | TiO2 | +1.57 ± 0.40 | +1.06 | no |
| O 1s | S7 | O9 | 1 | TiO2 | +1.77 ± 0.40 | +1.26 | no |
| O 1s | S7 | O10 | 1 | TiO2 | +1.77 ± 0.41 | +1.26 | no |
| O 1s | S7 | O11 | 1 | TiO2 | +4.67 ± 0.48 | +3.63 | no |
| O 1s | S7 | O12 | 1 | TiO2 | +1.57 ± 0.40 | +1.06 | no |
| O 1s | S7 | O13 | 1 | TiO2 | +4.66 ± 0.48 | +3.62 | no |
| O 1s | S7 | O14 | 1 | TiO2 | +1.57 ± 0.40 | +1.06 | no |
| O 1s | S7 | O15 | 1 | TiO2 | +1.77 ± 0.41 | +1.26 | no |
| O 1s | S7 | O16 | 1 | TiO2 | +1.77 ± 0.41 | +1.26 | no |
| O 1s | S7 | O17 | 1 | TiO2 | +4.63 ± 0.48 | +3.59 | no |
| O 1s | S7 | O18 | 1 | TiO2 | +1.57 ± 0.40 | +1.06 | no |
| O 1s | S7 | O19 | 1 | TiO2 | +4.65 ± 0.50 | +3.61 | no |
| O 1s | S7 | O20 | 1 | TiO2 | +1.57 ± 0.39 | +1.06 | no |
| O 1s | S7 | O21 | 1 | TiO2 | +1.77 ± 0.41 | +1.26 | no |
| O 1s | S7 | O22 | 1 | TiO2 | +1.77 ± 0.41 | +1.26 | no |
| O 1s | S7 | O23 | 1 | TiO2 | +4.70 ± 0.49 | +3.66 | no |
| O 1s | S7 | O24 | 1 | TiO2 | +1.57 ± 0.40 | +1.06 | no |
| O 1s | S7 | O25 | 1 | TiO2 | +4.62 ± 0.48 | +3.58 | no |
| O 1s | S7 | O26 | 1 | TiO2 | +1.57 ± 0.40 | +1.06 | no |
| O 1s | S7 | O27 | 1 | TiO2 | +1.77 ± 0.41 | +1.26 | no |
| O 1s | S7 | O28 | 1 | TiO2 | +1.77 ± 0.41 | +1.26 | no |
| O 1s | S7 | O29 | 1 | TiO2 | +4.65 ± 0.49 | +3.61 | no |
| O 1s | S7 | O30 | 1 | TiO2 | +1.57 ± 0.40 | +1.06 | no |
| O 1s | S7 | O31 | 1 | TiO2 | +4.71 ± 0.48 | +3.67 | no |
| O 1s | S7 | O32 | 1 | TiO2 | +1.57 ± 0.40 | +1.06 | no |
| O 1s | S7 | O33 | 1 | TiO2 | +1.77 ± 0.40 | +1.26 | no |
| O 1s | S7 | O34 | 1 | TiO2 | +1.77 ± 0.41 | +1.26 | yes |
| O 1s | S7 | O35 | 1 | TiO2 | +4.66 ± 0.48 | +3.62 | no |
| O 1s | S7 | O36 | 1 | TiO2 | +1.57 ± 0.40 | +1.06 | no |
| O 1s | O2 | O1 | 1 | TiO2 | +7.09 ± 1.23 | +3.79 | no |
| O 1s | O2 | O2 | 1 | TiO2 | +7.09 ± 1.24 | +3.79 | no |
| O 1s | O2 | O3 | 1 | TiO2 | +7.09 ± 1.24 | +3.79 | yes |
| O 1s | O2 | O4 | 1 | TiO2 | +7.09 ± 1.24 | +3.78 | no |
| O 1s | O2 | O5 | 1 | TiO2 | +7.09 ± 1.24 | +3.78 | no |
| O 1s | O2 | O6 | 1 | TiO2 | +7.09 ± 1.23 | +3.78 | no |
| O 1s | O2 | O7 | 1 | TiO2 | +7.09 ± 1.24 | +3.79 | no |
| O 1s | O2 | O8 | 1 | TiO2 | +7.09 ± 1.24 | +3.79 | no |
| Ti 2p | S7 | Ti1 | 1 | TiO2 | +1.01 ± 0.42 | +0.69 | no |
| Ti 2p | S7 | Ti2 | 1 | TiO2 | +1.01 ± 0.42 | +0.68 | no |
| Ti 2p | S7 | Ti3 | 1 | TiO2 | +1.01 ± 0.42 | +0.68 | no |
| Ti 2p | S7 | Ti4 | 1 | TiO2 | +1.01 ± 0.42 | +0.68 | no |
| Ti 2p | S7 | Ti5 | 1 | TiO2 | +1.01 ± 0.42 | +0.68 | no |
| Ti 2p | S7 | Ti6 | 1 | TiO2 | +1.01 ± 0.42 | +0.68 | no |
| Ti 2p | S7 | Ti7 | 1 | TiO2 | +1.01 ± 0.42 | +0.69 | no |
| Ti 2p | S7 | Ti8 | 1 | TiO2 | +1.01 ± 0.42 | +0.68 | no |
| Ti 2p | S7 | Ti9 | 1 | TiO2 | +1.01 ± 0.42 | +0.68 | no |
| Ti 2p | S7 | Ti10 | 1 | TiO2 | +1.01 ± 0.42 | +0.68 | no |
| Ti 2p | S7 | Ti11 | 1 | TiO2 | +1.01 ± 0.42 | +0.68 | yes |
| Ti 2p | S7 | Ti12 | 1 | TiO2 | +1.01 ± 0.42 | +0.69 | no |
| Xe 3d | S7 | Xe1 | 1 | Xe | +0.38 ± 0.06 | +0.51 | no |
| Xe 3d | S7 | Xe2 | 1 | Xe | +0.38 ± 0.08 | +0.50 | yes |
| Xe 3d | S7 | Xe3 | 1 | Xe | +0.38 ± 0.08 | +0.50 | no |
| Xe 3d | S7 | Xe4 | 1 | Xe | +0.38 ± 0.08 | +0.51 | yes |
| Xe 3d | S7 | Xe5 | 1 | Xe | +0.36 ± 0.08 | +0.50 | no |
| Xe 3d | S7 | Xe6 | 1 | Xe | +0.38 ± 0.06 | +0.50 | no |
| Xe 3d | S7 | Xe7 | 1 | Xe | +0.36 ± 0.06 | +0.48 | no |
| Xe 3d | S7 | Xe8 | 1 | Xe | +0.37 ± 0.08 | +0.50 | no |
| Xe 3d | S7 | Xe9 | 1 | Xe | +0.38 ± 0.08 | +0.51 | no |
| Xe 3d | S7 | Xe10 | 1 | Xe | +0.38 ± 0.08 | +0.50 | no |
| Xe 3d | S7 | Xe11 | 1 | Xe | +0.38 ± 0.08 | +0.52 | no |
| Xe 3d | S7 | Xe12 | 1 | Xe | +0.38 ± 0.06 | +0.52 | no |

Where a hole closes the gap in one of two crystals that are compared, that crystal's correction for images is added to the ± of that line's shifts and spacings, and where it does in both, the difference between their corrections is.

The spacing of two elements' lines needs no valence top, and no correction for images while both holes stay compact, so its change from a competing phase is the surer mark. Its error bar is how much the same change, taken from the depths alone, differs in LAK.

| Lines | Phase | Competing phase | Difference of the mean sums (eV) | The same in the competing phase (eV) | Change (eV) |
| --- | --- | --- | --- | --- | --- |
| Ti 2p − O 1s | S7 | TiO2 | -115.263 | -113.606 | -1.66 ± 0.45 |

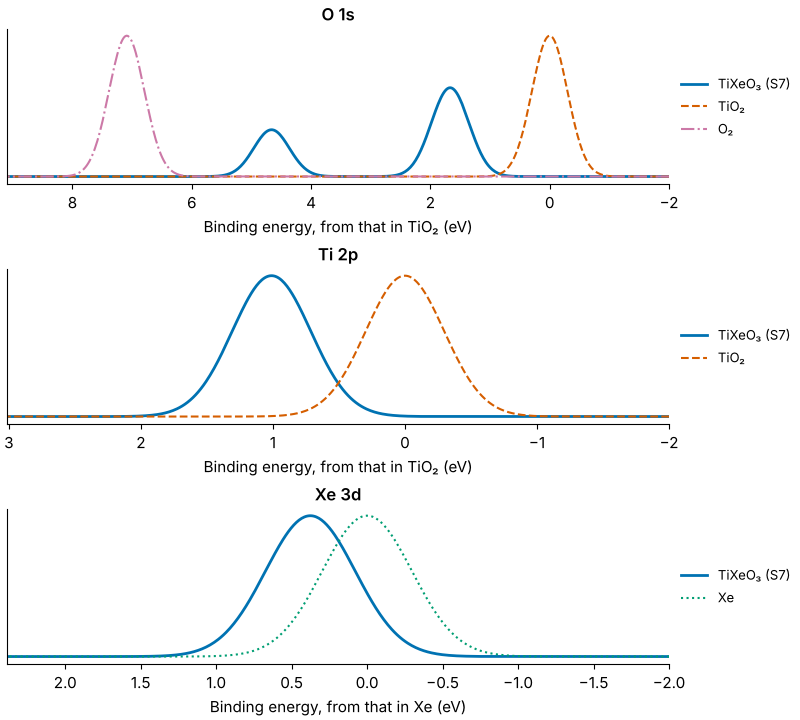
The core-level photoemission lines of TiXeO3 (S7) and of its competing phases, with a core hole, in r²SCAN. Each crystal's energies are counted from its own valence top, or Fermi level if it has no gap, so unless both are metals, an offset between two crystals' lines includes the difference between those zeros. Each panel's zero is the mean line of the phase that its axis names. Lines are drawn 0.7 eV wide, without spin–orbit partners or satellites.

### Wall times

Each is the whole time from the start to the converged result. Like runs can differ several times over from one machine to another.

```
VASP, r²SCAN, core levels, TiXeO3 (S7), 60 atoms, 500 eV, 3×3×1 k-points: 53.8 min on 16 virtual CPU cores (AMD EPYC)
VASP, LAK, core levels, TiXeO3 (S7), 60 atoms, 500 eV, 3×3×1 k-points: 63.3 min on 16 virtual CPU cores (AMD EPYC)
VASP, r²SCAN, permittivity, TiXeO3 (S7), 60 atoms, 450 eV, 4×3×2 k-points: 69.3 min on 30 virtual CPU cores (AMD EPYC)
VASP, r²SCAN, ground state, a hole in O5's 1s and its K edge, TiXeO3 (S7), 120 atoms, 450 eV, 2×2×1 k-points, then 1980 bands on 3×3×2: 120.8 min on 60 virtual CPU cores (AMD EPYC)
VASP, r²SCAN, ground state, a hole in O34's 1s and its K edge (the edge failed), TiXeO3 (S7), 120 atoms, 450 eV, 2×2×1 k-points: 257.4 min on 60 virtual CPU cores (AMD EPYC)
VASP, r²SCAN, ground state and a hole in Ti11's 2p, TiXeO3 (S7), 120 atoms, 450 eV, 2×2×1 k-points: 194.5 min on 60 virtual CPU cores (AMD EPYC)
VASP, r²SCAN, ground state and a hole in Xe2's 3d, TiXeO3 (S7), 120 atoms, 450 eV, 2×2×1 k-points: 82.7 min on 16 virtual CPU cores (AMD EPYC)
VASP, r²SCAN, ground state and a hole in Xe4's 3d, TiXeO3 (S7), 120 atoms, 450 eV, 2×2×1 k-points: 144.2 min on 16 virtual CPU cores (AMD EPYC)
VASP, r²SCAN, core levels, TiO2, 12 atoms, 500 eV, 5×5×4 k-points: 0.62 min on 16 virtual CPU cores (AMD EPYC)
VASP, LAK, core levels, TiO2, 12 atoms, 500 eV, 5×5×4 k-points: 1.2 min on 16 virtual CPU cores (AMD EPYC)
VASP, r²SCAN, permittivity, TiO2, 12 atoms, 450 eV, 5×4×4 k-points: 0.87 min on 16 virtual CPU cores (AMD EPYC)
VASP, r²SCAN, ground state, a hole in O1's 1s and its K edge, TiO2, 48 atoms, 450 eV, 3×3×3 k-points, then 464 bands on 4×4×4: 7.4 min on 16 virtual CPU cores (AMD EPYC)
VASP, r²SCAN, ground state and a hole in Ti1's 2p, TiO2, 48 atoms, 450 eV, 3×3×3 k-points: 5.2 min on 16 virtual CPU cores (AMD EPYC)
VASP, r²SCAN, core levels, Xe, 1 atoms, 500 eV, 7×7×7 k-points: 0.28 min on 16 virtual CPU cores (AMD EPYC)
VASP, LAK, core levels, Xe, 1 atoms, 500 eV, 7×7×7 k-points: 0.93 min on 16 virtual CPU cores (Intel(R) Xeon(R) Processor)
VASP, r²SCAN, permittivity, Xe, 1 atoms, 450 eV, 6×6×6 k-points: 0.38 min on 16 virtual CPU cores (AMD EPYC)
VASP, r²SCAN, ground state and a hole in Xe1's 3d, Xe, 27 atoms, 450 eV, 2×2×2 k-points: 4.4 min on 16 virtual CPU cores (AMD EPYC)
VASP, r²SCAN, core levels, O2, 8 atoms, 500 eV, 7×6×3 k-points: 1.2 min on 16 virtual CPU cores (AMD EPYC)
VASP, LAK, core levels, O2, 8 atoms, 500 eV, 7×6×3 k-points: 1.1 min on 16 virtual CPU cores (AMD EPYC)
VASP, r²SCAN, permittivity, O2, 8 atoms, 450 eV, 8×7×3 k-points: 1.9 min on 16 virtual CPU cores (AMD EPYC)
VASP, r²SCAN, ground state, a hole in O3's 1s and its K edge, O2, 48 atoms, 450 eV, 3×2×2 k-points, then 660 bands on 4×3×3: 9.5 min on 60 virtual CPU cores (AMD EPYC)
```

## Valence photoemission of TiXeO3, polymorph S7

An X-ray ejects a valence electron from close to a nucleus, where its orbital is much as in the free atom. So the spectrum is the density of filled states, with each element's s, p, d and f parts weighted by that atomic shell's cross-section: I(E) = Σ (σ/s) × D(E), with s the share that is explained below. The weights fall at different rates as the photons harden, so two photon energies tell the orbitals apart.

The states are from r²SCAN, at a cutoff of 500 eV, on the structure that r²SCAN+rVV10 relaxed, and are repeated in LAK, a meta-GGA of another design, for an error bar. Their energies are Kohn–Sham levels, which put localised bands at too small a binding energy. Spin–orbit splitting, satellites, lifetimes and the angle of emission are left out. Spectra are broadened to 0.6 eV at half height.

A cross-section is for a whole electron, while D(E) counts only the part of each state that lies inside the atoms' spheres. So each cross-section is divided by the share of the free atom's orbital that lies inside the same sphere. That is rough where the share is small, as for a cation's empty outer shells.

Nothing bound by more than 34 eV is shown. That limit cuts through these bands, whose peaks may be missing or too low: Ti p in TiO2.

Polymorph S7 has the space group P1 and 60 atoms in its cell.

Spins in S7 are parallel (ferromagnetic), as relaxed, which need not be the lowest order; in O2 are parallel (ferromagnetic), as relaxed, which need not be the lowest order. No phase here has a Hubbard U.

For reference, TiO2, Xe and O2 are relaxed in the same way and put through the same calculation. They made up the lowest mixture of competing phases at 0 K in the learned potential of the structure search. DFT may favour another mixture, so a sample that split could hold other phases, with other spectra.

The cross-sections are calculated for free atoms in their ground configurations, in the Hartree–Fock–Slater model, without relativity. For each electron of a shell l they are σ = (4π²αω/3)[l R(l − 1)² + (l + 1) R(l + 1)²]/(2l + 1), with R the radial dipole integral to the continuum. Each orbital is given the cross-section of the element's outermost shell of that kind. Where the filled s or p shell beneath is in the valence too, states within 6 eV of that deep band's peak are given the deep shell's cross-section instead. A d or f part with no such shell in the valence is mostly the neighbours' tails, and gets no weight.

| Shell | Level in the free atom (eV) | Barns per electron at 1.5 keV | Barns per electron at 6 keV | Radius set for the sphere (Å) | Share inside it |
| --- | --- | --- | --- | --- | --- |
| O 2s | -29.2 | 934 | 18.3 | 0.85 | 0.85 |
| O 2p | -14.2 | 63.5 | 0.31 | 0.85 | 0.778 |
| Ti 4s | -6.2 | 237 | 10.4 | 1.45 | 0.315 |
| Ti 4p | -3.4 | 58.3 | 0.831 | 1.45 | 0.104 |
| Ti 3d | -8.6 | 90.9 | 0.285 | 1.45 | 0.938 |
| Xe 5s | -21.8 | 1110 | 76.7 | 1.4 | 0.882 |
| Xe 5p | -11.4 | 899 | 43 | 1.4 | 0.739 |
| Ti 3p | -44.6 | 1800 | 25.2 | 1.45 | 0.997 |

### TiXeO3, polymorph S7

In r²SCAN, on a 4×3×2 mesh, the highest filled level is at -1.1069 eV. The settings and the last cycles are below, and then, as a sample of VASP's projections, those of the highest filled band of spin up at the first k-point. The atoms are 36 O, 12 Ti, 12 Xe, in that order.

```
ENCUT = 500
ISMEAR = 0
SIGMA = 0.03
ISPIN = 2
METAGGA = R2SCAN
LORBIT = 1
RWIGS = 0.85 1.45 1.4

       N       E                     dE             d eps       ncg     rms          rms(c)
DAV:  24    -0.802556162544E+03    0.91175E-04   -0.20704E-04 16410   0.655E-02    0.112E-02
DAV:  25    -0.802556142424E+03    0.20120E-04   -0.86477E-05 13095   0.441E-02
   1 F= -.80255614E+03 E0= -.80255614E+03  d E =-.149438E-48  mag=    12.0003

band   234 # energy   -1.10693254 # occ.  1.00000000
ion      s     py     pz     px    dxy    dyz    dz2    dxz  x2-y2  fy3x2   fxyz   fyz2    fz3   fxz2   fzx2    fx3    tot
    1  0.000  0.001  0.074  0.000  0.000  0.000  0.000  0.001  0.000  0.000  0.000  0.000  0.000  0.000  0.000  0.000  0.077
    2  0.000  0.000  0.000  0.000  0.000  0.000  0.000  0.000  0.000  0.000  0.000  0.000  0.000  0.000  0.000  0.000  0.000
    3  0.000  0.000  0.000  0.000  0.000  0.000  0.000  0.000  0.000  0.000  0.000  0.000  0.000  0.000  0.000  0.000  0.000
    4  0.000  0.000  0.000  0.000  0.000  0.000  0.000  0.000  0.000  0.000  0.000  0.000  0.000  0.000  0.000  0.000  0.000
    5  0.000  0.000  0.005  0.017  0.000  0.000  0.000  0.000  0.000  0.000  0.000  0.000  0.000  0.000  0.000  0.000  0.023
    6  0.000  0.000  0.000  0.000  0.000  0.000  0.000  0.000  0.000  0.000  0.000  0.000  0.000  0.000  0.000  0.000  0.000
    7  0.000  0.002  0.001  0.002  0.000  0.000  0.000  0.000  0.000  0.000  0.000  0.000  0.000  0.000  0.000  0.000  0.004
    8  0.000  0.000  0.000  0.000  0.000  0.000  0.000  0.000  0.000  0.000  0.000  0.000  0.000  0.000  0.000  0.000  0.000
    9  0.000  0.000  0.000  0.000  0.000  0.000  0.000  0.000  0.000  0.000  0.000  0.000  0.000  0.000  0.000  0.000  0.000
   10  0.000  0.000  0.000  0.000  0.000  0.000  0.000  0.000  0.000  0.000  0.000  0.000  0.000  0.000  0.000  0.000  0.000
   11  0.000  0.001  0.076  0.000  0.000  0.000  0.000  0.001  0.000  0.000  0.000  0.000  0.000  0.000  0.000  0.000  0.078
   12  0.000  0.000  0.000  0.000  0.000  0.000  0.000  0.000  0.000  0.000  0.000  0.000  0.000  0.000  0.000  0.000  0.000
   13  0.000  0.001  0.008  0.022  0.000  0.000  0.000  0.000  0.000  0.000  0.000  0.000  0.000  0.000  0.000  0.000  0.031
   14  0.000  0.000  0.000  0.000  0.000  0.000  0.000  0.000  0.000  0.000  0.000  0.000  0.000  0.000  0.000  0.000  0.000
   15  0.000  0.000  0.000  0.000  0.000  0.000  0.000  0.000  0.000  0.000  0.000  0.000  0.000  0.000  0.000  0.000  0.000
   16  0.000  0.000  0.000  0.000  0.000  0.000  0.000  0.000  0.000  0.000  0.000  0.000  0.000  0.000  0.000  0.000  0.000
   17  0.000  0.000  0.000  0.098  0.001  0.000  0.000  0.000  0.000  0.000  0.000  0.000  0.000  0.000  0.000  0.000  0.100
   18  0.000  0.000  0.000  0.000  0.000  0.000  0.000  0.000  0.000  0.000  0.000  0.000  0.000  0.000  0.000  0.000  0.000
   19  0.000  0.013  0.102  0.023  0.000  0.001  0.000  0.000  0.000  0.000  0.000  0.000  0.000  0.000  0.000  0.000  0.140
   20  0.000  0.000  0.000  0.000  0.000  0.000  0.000  0.000  0.000  0.000  0.000  0.000  0.000  0.000  0.000  0.000  0.000
   21  0.000  0.000  0.000  0.000  0.000  0.000  0.000  0.000  0.000  0.000  0.000  0.000  0.000  0.000  0.000  0.000  0.000
   22  0.000  0.000  0.000  0.000  0.000  0.000  0.000  0.000  0.000  0.000  0.000  0.000  0.000  0.000  0.000  0.000  0.000
   23  0.000  0.012  0.011  0.000  0.000  0.000  0.000  0.000  0.000  0.000  0.000  0.000  0.000  0.000  0.000  0.000  0.023
   24  0.000  0.000  0.000  0.000  0.000  0.000  0.000  0.000  0.000  0.000  0.000  0.000  0.000  0.000  0.000  0.000  0.000
   25  0.000  0.000  0.000  0.102  0.001  0.000  0.000  0.000  0.000  0.000  0.000  0.000  0.000  0.000  0.000  0.000  0.104
   26  0.000  0.000  0.000  0.000  0.000  0.000  0.000  0.000  0.000  0.000  0.000  0.000  0.000  0.000  0.000  0.000  0.000
   27  0.000  0.000  0.000  0.000  0.000  0.000  0.000  0.000  0.000  0.000  0.000  0.000  0.000  0.000  0.000  0.000  0.000
   28  0.000  0.000  0.000  0.000  0.000  0.000  0.000  0.000  0.000  0.000  0.000  0.000  0.000  0.000  0.000  0.000  0.000
   29  0.000  0.014  0.110  0.024  0.000  0.001  0.000  0.000  0.000  0.000  0.000  0.000  0.000  0.000  0.000  0.000  0.150
   30  0.000  0.000  0.000  0.000  0.000  0.000  0.000  0.000  0.000  0.000  0.000  0.000  0.000  0.000  0.000  0.000  0.000
   31  0.000  0.011  0.008  0.000  0.000  0.000  0.000  0.000  0.000  0.000  0.000  0.000  0.000  0.000  0.000  0.000  0.019
   32  0.000  0.000  0.000  0.000  0.000  0.000  0.000  0.000  0.000  0.000  0.000  0.000  0.000  0.000  0.000  0.000  0.000
   33  0.000  0.000  0.000  0.000  0.000  0.000  0.000  0.000  0.000  0.000  0.000  0.000  0.000  0.000  0.000  0.000  0.000
   34  0.000  0.000  0.000  0.000  0.000  0.000  0.000  0.000  0.000  0.000  0.000  0.000  0.000  0.000  0.000  0.000  0.000
   35  0.000  0.002  0.001  0.002  0.000  0.000  0.000  0.000  0.000  0.000  0.000  0.000  0.000  0.000  0.000  0.000  0.005
   36  0.000  0.000  0.000  0.000  0.000  0.000  0.000  0.000  0.000  0.000  0.000  0.000  0.000  0.000  0.000  0.000  0.000
   37  0.000  0.000  0.000  0.000  0.000  0.000  0.000  0.000  0.000  0.000  0.000  0.000  0.000  0.000  0.000  0.000  0.000
   38  0.000  0.000  0.000  0.000  0.000  0.000  0.000  0.000  0.000  0.000  0.000  0.000  0.000  0.000  0.000  0.000  0.000
   39  0.000  0.000  0.000  0.000  0.000  0.000  0.000  0.000  0.000  0.000  0.000  0.000  0.000  0.000  0.000  0.000  0.000
   40  0.000  0.000  0.000  0.000  0.000  0.000  0.000  0.000  0.000  0.000  0.000  0.000  0.000  0.000  0.000  0.000  0.000
   41  0.000  0.000  0.000  0.000  0.000  0.000  0.000  0.000  0.000  0.000  0.000  0.000  0.000  0.000  0.000  0.000  0.000
   42  0.000  0.000  0.000  0.000  0.000  0.000  0.000  0.000  0.000  0.000  0.000  0.000  0.000  0.000  0.000  0.000  0.000
   43  0.000  0.000  0.000  0.000  0.000  0.000  0.000  0.000  0.000  0.000  0.000  0.000  0.000  0.000  0.000  0.000  0.000
   44  0.000  0.000  0.000  0.000  0.000  0.000  0.000  0.000  0.000  0.000  0.000  0.000  0.000  0.000  0.000  0.000  0.000
   45  0.000  0.000  0.000  0.000  0.000  0.000  0.000  0.000  0.000  0.000  0.000  0.000  0.000  0.000  0.000  0.000  0.000
   46  0.000  0.000  0.000  0.000  0.000  0.000  0.000  0.000  0.000  0.000  0.000  0.000  0.000  0.000  0.000  0.000  0.000
   47  0.000  0.000  0.000  0.000  0.000  0.000  0.000  0.000  0.000  0.000  0.000  0.000  0.000  0.000  0.000  0.000  0.000
   48  0.000  0.000  0.000  0.000  0.000  0.000  0.000  0.000  0.000  0.000  0.000  0.000  0.000  0.000  0.000  0.000  0.000
   49  0.000  0.000  0.000  0.003  0.000  0.000  0.000  0.000  0.000  0.000  0.000  0.000  0.000  0.000  0.000  0.000  0.004
   50  0.000  0.000  0.000  0.000  0.000  0.000  0.000  0.000  0.000  0.000  0.000  0.000  0.000  0.000  0.000  0.000  0.000
   51  0.000  0.000  0.000  0.000  0.000  0.000  0.000  0.000  0.000  0.000  0.000  0.000  0.000  0.000  0.000  0.000  0.000
   52  0.000  0.001  0.005  0.000  0.000  0.000  0.000  0.000  0.000  0.000  0.000  0.000  0.000  0.000  0.000  0.000  0.006
   53  0.000  0.000  0.000  0.000  0.000  0.000  0.000  0.000  0.000  0.000  0.000  0.000  0.000  0.000  0.000  0.000  0.000
   54  0.000  0.001  0.000  0.001  0.000  0.000  0.000  0.000  0.000  0.000  0.000  0.000  0.000  0.000  0.000  0.000  0.002
   55  0.000  0.000  0.000  0.001  0.000  0.000  0.000  0.000  0.000  0.000  0.000  0.000  0.000  0.000  0.000  0.000  0.002
   56  0.000  0.000  0.003  0.001  0.000  0.000  0.000  0.000  0.000  0.000  0.000  0.000  0.000  0.000  0.000  0.000  0.004
   57  0.000  0.000  0.000  0.001  0.000  0.000  0.000  0.000  0.000  0.000  0.000  0.000  0.000  0.000  0.000  0.000  0.001
   58  0.000  0.000  0.000  0.000  0.000  0.000  0.000  0.000  0.000  0.000  0.000  0.000  0.000  0.000  0.000  0.000  0.000
   59  0.000  0.000  0.000  0.000  0.000  0.000  0.000  0.000  0.000  0.000  0.000  0.000  0.000  0.000  0.000  0.000  0.000
   60  0.000  0.001  0.000  0.010  0.000  0.000  0.000  0.000  0.000  0.000  0.000  0.000  0.000  0.000  0.000  0.000  0.012
tot    0.000  0.059  0.406  0.307  0.003  0.003  0.001  0.002  0.000  0.000  0.001  0.001  0.000  0.000  0.001  0.001  0.787
```

In LAK, on a 4×3×2 mesh, the highest filled level is at -1.1006 eV. The settings and the last cycles are below, and then, as a sample of VASP's projections, those of the highest filled band of spin up at the first k-point. The atoms are 36 O, 12 Ti, 12 Xe, in that order.

```
ENCUT = 500
ISMEAR = 0
SIGMA = 0.03
ISPIN = 2
METAGGA = LAK
LORBIT = 1
RWIGS = 0.85 1.45 1.4

       N       E                     dE             d eps       ncg     rms          rms(c)
DAV:  27     0.101194541065E+03    0.56653E-03   -0.68305E-04 21450   0.100E-01    0.406E-02
DAV:  28     0.101194522224E+03   -0.18841E-04   -0.41782E-04 20700   0.699E-02
   1 F= 0.10119452E+03 E0= 0.10119452E+03  d E =-.337265E-21  mag=    12.0031

band   234 # energy   -1.10065881 # occ.  1.00000000
ion      s     py     pz     px    dxy    dyz    dz2    dxz  x2-y2  fy3x2   fxyz   fyz2    fz3   fxz2   fzx2    fx3    tot
    1  0.000  0.001  0.076  0.000  0.000  0.000  0.000  0.001  0.000  0.000  0.000  0.000  0.000  0.000  0.000  0.000  0.079
    2  0.000  0.000  0.000  0.000  0.000  0.000  0.000  0.000  0.000  0.000  0.000  0.000  0.000  0.000  0.000  0.000  0.000
    3  0.000  0.000  0.000  0.000  0.000  0.000  0.000  0.000  0.000  0.000  0.000  0.000  0.000  0.000  0.000  0.000  0.000
    4  0.000  0.000  0.000  0.000  0.000  0.000  0.000  0.000  0.000  0.000  0.000  0.000  0.000  0.000  0.000  0.000  0.000
    5  0.000  0.000  0.005  0.018  0.000  0.000  0.000  0.000  0.000  0.000  0.000  0.000  0.000  0.000  0.000  0.000  0.024
    6  0.000  0.000  0.000  0.000  0.000  0.000  0.000  0.000  0.000  0.000  0.000  0.000  0.000  0.000  0.000  0.000  0.000
    7  0.000  0.002  0.001  0.002  0.000  0.000  0.000  0.000  0.000  0.000  0.000  0.000  0.000  0.000  0.000  0.000  0.004
    8  0.000  0.000  0.000  0.000  0.000  0.000  0.000  0.000  0.000  0.000  0.000  0.000  0.000  0.000  0.000  0.000  0.000
    9  0.000  0.000  0.000  0.000  0.000  0.000  0.000  0.000  0.000  0.000  0.000  0.000  0.000  0.000  0.000  0.000  0.000
   10  0.000  0.000  0.000  0.000  0.000  0.000  0.000  0.000  0.000  0.000  0.000  0.000  0.000  0.000  0.000  0.000  0.000
   11  0.000  0.001  0.078  0.000  0.000  0.000  0.000  0.001  0.000  0.000  0.000  0.000  0.000  0.000  0.000  0.000  0.080
   12  0.000  0.000  0.000  0.000  0.000  0.000  0.000  0.000  0.000  0.000  0.000  0.000  0.000  0.000  0.000  0.000  0.000
   13  0.000  0.001  0.008  0.023  0.000  0.000  0.000  0.000  0.000  0.000  0.000  0.000  0.000  0.000  0.000  0.000  0.032
   14  0.000  0.000  0.000  0.000  0.000  0.000  0.000  0.000  0.000  0.000  0.000  0.000  0.000  0.000  0.000  0.000  0.000
   15  0.000  0.000  0.000  0.000  0.000  0.000  0.000  0.000  0.000  0.000  0.000  0.000  0.000  0.000  0.000  0.000  0.000
   16  0.000  0.000  0.000  0.000  0.000  0.000  0.000  0.000  0.000  0.000  0.000  0.000  0.000  0.000  0.000  0.000  0.000
   17  0.000  0.000  0.000  0.101  0.001  0.000  0.000  0.000  0.000  0.000  0.000  0.000  0.000  0.000  0.000  0.000  0.103
   18  0.000  0.000  0.000  0.000  0.000  0.000  0.000  0.000  0.000  0.000  0.000  0.000  0.000  0.000  0.000  0.000  0.000
   19  0.000  0.012  0.094  0.020  0.000  0.001  0.000  0.000  0.000  0.000  0.000  0.000  0.000  0.000  0.000  0.000  0.129
   20  0.000  0.000  0.000  0.000  0.000  0.000  0.000  0.000  0.000  0.000  0.000  0.000  0.000  0.000  0.000  0.000  0.000
   21  0.000  0.000  0.000  0.000  0.000  0.000  0.000  0.000  0.000  0.000  0.000  0.000  0.000  0.000  0.000  0.000  0.000
   22  0.000  0.000  0.000  0.000  0.000  0.000  0.000  0.000  0.000  0.000  0.000  0.000  0.000  0.000  0.000  0.000  0.000
   23  0.000  0.012  0.012  0.000  0.000  0.000  0.000  0.000  0.000  0.000  0.000  0.000  0.000  0.000  0.000  0.000  0.024
   24  0.000  0.000  0.000  0.000  0.000  0.000  0.000  0.000  0.000  0.000  0.000  0.000  0.000  0.000  0.000  0.000  0.000
   25  0.000  0.000  0.000  0.106  0.001  0.000  0.000  0.000  0.000  0.000  0.000  0.000  0.000  0.000  0.000  0.000  0.108
   26  0.000  0.000  0.000  0.000  0.000  0.000  0.000  0.000  0.000  0.000  0.000  0.000  0.000  0.000  0.000  0.000  0.000
   27  0.000  0.000  0.000  0.000  0.000  0.000  0.000  0.000  0.000  0.000  0.000  0.000  0.000  0.000  0.000  0.000  0.000
   28  0.000  0.000  0.000  0.000  0.000  0.000  0.000  0.000  0.000  0.000  0.000  0.000  0.000  0.000  0.000  0.000  0.000
   29  0.000  0.013  0.102  0.022  0.000  0.001  0.000  0.000  0.000  0.000  0.000  0.000  0.000  0.000  0.000  0.000  0.139
   30  0.000  0.000  0.000  0.000  0.000  0.000  0.000  0.000  0.000  0.000  0.000  0.000  0.000  0.000  0.000  0.000  0.000
   31  0.000  0.011  0.008  0.000  0.000  0.000  0.000  0.000  0.000  0.000  0.000  0.000  0.000  0.000  0.000  0.000  0.020
   32  0.000  0.000  0.000  0.000  0.000  0.000  0.000  0.000  0.000  0.000  0.000  0.000  0.000  0.000  0.000  0.000  0.000
   33  0.000  0.000  0.000  0.000  0.000  0.000  0.000  0.000  0.000  0.000  0.000  0.000  0.000  0.000  0.000  0.000  0.000
   34  0.000  0.000  0.000  0.000  0.000  0.000  0.000  0.000  0.000  0.000  0.000  0.000  0.000  0.000  0.000  0.000  0.000
   35  0.000  0.002  0.002  0.002  0.000  0.000  0.000  0.000  0.000  0.000  0.000  0.000  0.000  0.000  0.000  0.000  0.006
   36  0.000  0.000  0.000  0.000  0.000  0.000  0.000  0.000  0.000  0.000  0.000  0.000  0.000  0.000  0.000  0.000  0.000
   37  0.000  0.000  0.000  0.000  0.000  0.000  0.000  0.000  0.000  0.000  0.000  0.000  0.000  0.000  0.000  0.000  0.000
   38  0.000  0.000  0.000  0.000  0.000  0.000  0.000  0.000  0.000  0.000  0.000  0.000  0.000  0.000  0.000  0.000  0.000
   39  0.000  0.000  0.000  0.000  0.000  0.000  0.000  0.000  0.000  0.000  0.000  0.000  0.000  0.000  0.000  0.000  0.000
   40  0.000  0.000  0.000  0.000  0.000  0.000  0.000  0.000  0.000  0.000  0.000  0.000  0.000  0.000  0.000  0.000  0.000
   41  0.000  0.000  0.000  0.000  0.000  0.000  0.000  0.000  0.000  0.000  0.000  0.000  0.000  0.000  0.000  0.000  0.000
   42  0.000  0.000  0.000  0.000  0.000  0.000  0.000  0.000  0.000  0.000  0.000  0.000  0.000  0.000  0.000  0.000  0.000
   43  0.000  0.000  0.000  0.000  0.000  0.000  0.000  0.000  0.000  0.000  0.000  0.000  0.000  0.000  0.000  0.000  0.000
   44  0.000  0.000  0.000  0.000  0.000  0.000  0.000  0.000  0.000  0.000  0.000  0.000  0.000  0.000  0.000  0.000  0.000
   45  0.000  0.000  0.000  0.000  0.000  0.000  0.000  0.000  0.000  0.000  0.000  0.000  0.000  0.000  0.000  0.000  0.000
   46  0.000  0.000  0.000  0.000  0.000  0.000  0.000  0.000  0.000  0.000  0.000  0.000  0.000  0.000  0.000  0.000  0.000
   47  0.000  0.000  0.000  0.000  0.000  0.000  0.000  0.000  0.000  0.000  0.000  0.000  0.000  0.000  0.000  0.000  0.000
   48  0.000  0.000  0.000  0.000  0.000  0.000  0.000  0.000  0.000  0.000  0.000  0.000  0.000  0.000  0.000  0.000  0.000
   49  0.000  0.000  0.000  0.003  0.000  0.000  0.000  0.000  0.000  0.000  0.000  0.000  0.000  0.000  0.000  0.000  0.004
   50  0.000  0.000  0.000  0.000  0.000  0.000  0.000  0.000  0.000  0.000  0.000  0.000  0.000  0.000  0.000  0.000  0.000
   51  0.000  0.000  0.000  0.000  0.000  0.000  0.000  0.000  0.000  0.000  0.000  0.000  0.000  0.000  0.000  0.000  0.000
   52  0.000  0.002  0.006  0.000  0.000  0.000  0.000  0.000  0.000  0.000  0.000  0.000  0.000  0.000  0.000  0.000  0.008
   53  0.000  0.000  0.000  0.000  0.000  0.000  0.000  0.000  0.000  0.000  0.000  0.000  0.000  0.000  0.000  0.000  0.000
   54  0.000  0.001  0.000  0.001  0.000  0.000  0.000  0.000  0.000  0.000  0.000  0.000  0.000  0.000  0.000  0.000  0.003
   55  0.000  0.001  0.000  0.002  0.000  0.000  0.000  0.000  0.000  0.000  0.000  0.000  0.000  0.000  0.000  0.000  0.002
   56  0.000  0.000  0.004  0.001  0.000  0.000  0.000  0.000  0.000  0.000  0.000  0.000  0.000  0.000  0.000  0.000  0.005
   57  0.000  0.000  0.000  0.001  0.000  0.000  0.000  0.000  0.000  0.000  0.000  0.000  0.000  0.000  0.000  0.000  0.001
   58  0.000  0.000  0.000  0.000  0.000  0.000  0.000  0.000  0.000  0.000  0.000  0.000  0.000  0.000  0.000  0.000  0.000
   59  0.000  0.000  0.000  0.000  0.000  0.000  0.000  0.000  0.000  0.000  0.000  0.000  0.000  0.000  0.000  0.000  0.000
   60  0.000  0.001  0.000  0.012  0.000  0.000  0.000  0.000  0.000  0.000  0.000  0.000  0.000  0.000  0.000  0.000  0.014
tot    0.000  0.059  0.397  0.314  0.003  0.002  0.001  0.003  0.000  0.000  0.001  0.001  0.000  0.000  0.001  0.001  0.785
```

The filled states of r²SCAN, per eV and atom, summed from VASP's projections with a Gaussian of standard deviation 0.15 eV, and the two spectra in barns per eV and atom, are below. Rows with next to no filled states are left out.

| Binding energy (eV) | O s | O p | O d | Ti s | Ti p | Ti d | Ti f | Xe s | Xe p | At 1.5 keV | At 6 keV |
| --- | --- | --- | --- | --- | --- | --- | --- | --- | --- | --- | --- |
| -0.4 | 0.000 | 0.002 | 0.000 | 0.000 | 0.000 | 0.000 | 0.000 | 0.000 | 0.000 | 4.14 | 0.0857 |
| -0.2 | 0.000 | 0.055 | 0.001 | 0.000 | 0.000 | 0.000 | 0.000 | 0.000 | 0.002 | 14.1 | 0.303 |
| 0.0 | 0.000 | 0.272 | 0.003 | 0.000 | 0.000 | 0.000 | 0.000 | 0.000 | 0.011 | 29.8 | 0.729 |
| 0.2 | 0.000 | 0.310 | 0.004 | 0.000 | 0.000 | 0.000 | 0.000 | 0.000 | 0.014 | 55 | 1.9 |
| 0.4 | 0.000 | 0.086 | 0.001 | 0.000 | 0.000 | 0.000 | 0.000 | 0.000 | 0.029 | 140 | 6.23 |
| 0.6 | 0.000 | 0.009 | 0.000 | 0.000 | 0.000 | 0.001 | 0.000 | 0.000 | 0.209 | 355 | 16.8 |
| 0.8 | 0.000 | 0.016 | 0.000 | 0.000 | 0.000 | 0.002 | 0.000 | 0.000 | 0.603 | 650 | 31 |
| 1.0 | 0.001 | 0.033 | 0.000 | 0.000 | 0.001 | 0.005 | 0.000 | 0.000 | 0.839 | 836 | 39.9 |
| 1.2 | 0.001 | 0.043 | 0.000 | 0.000 | 0.001 | 0.006 | 0.001 | 0.000 | 0.689 | 813 | 38.7 |
| 1.4 | 0.001 | 0.080 | 0.000 | 0.000 | 0.002 | 0.009 | 0.005 | 0.000 | 0.533 | 681 | 32.1 |
| 1.6 | 0.001 | 0.190 | 0.000 | 0.001 | 0.005 | 0.016 | 0.014 | 0.000 | 0.437 | 534 | 24.6 |
| 1.8 | 0.001 | 0.361 | 0.000 | 0.003 | 0.014 | 0.029 | 0.026 | 0.000 | 0.280 | 380 | 16.6 |
| 2.0 | 0.002 | 0.446 | 0.000 | 0.004 | 0.022 | 0.044 | 0.029 | 0.000 | 0.110 | 235 | 9.17 |
| 2.2 | 0.003 | 0.459 | 0.000 | 0.005 | 0.027 | 0.061 | 0.026 | 0.000 | 0.035 | 138 | 4.29 |
| 2.4 | 0.002 | 0.401 | 0.000 | 0.005 | 0.025 | 0.064 | 0.019 | 0.000 | 0.015 | 92.9 | 2.06 |
| 2.6 | 0.002 | 0.435 | 0.000 | 0.005 | 0.028 | 0.087 | 0.020 | 0.000 | 0.008 | 77.8 | 1.29 |
| 2.8 | 0.001 | 0.441 | 0.000 | 0.005 | 0.029 | 0.102 | 0.022 | 0.000 | 0.007 | 71.7 | 1.05 |
| 3.0 | 0.002 | 0.332 | 0.000 | 0.007 | 0.028 | 0.076 | 0.017 | 0.000 | 0.004 | 66.1 | 0.983 |
| 3.2 | 0.002 | 0.273 | 0.000 | 0.012 | 0.027 | 0.061 | 0.014 | 0.000 | 0.003 | 65 | 1.06 |
| 3.4 | 0.003 | 0.322 | 0.000 | 0.022 | 0.031 | 0.077 | 0.016 | 0.000 | 0.003 | 69.8 | 1.21 |
| 3.6 | 0.003 | 0.317 | 0.000 | 0.020 | 0.034 | 0.094 | 0.014 | 0.000 | 0.003 | 73.5 | 1.26 |
| 3.8 | 0.002 | 0.303 | 0.000 | 0.020 | 0.036 | 0.110 | 0.010 | 0.000 | 0.002 | 73.3 | 1.2 |
| 4.0 | 0.002 | 0.322 | 0.001 | 0.018 | 0.029 | 0.121 | 0.008 | 0.000 | 0.001 | 70.4 | 1.04 |
| 4.2 | 0.003 | 0.389 | 0.004 | 0.009 | 0.020 | 0.137 | 0.007 | 0.000 | 0.001 | 65.1 | 0.846 |
| 4.4 | 0.003 | 0.359 | 0.004 | 0.008 | 0.013 | 0.100 | 0.005 | 0.000 | 0.001 | 58.9 | 0.709 |
| 4.6 | 0.003 | 0.327 | 0.004 | 0.009 | 0.010 | 0.093 | 0.005 | 0.000 | 0.001 | 55.4 | 0.661 |
| 4.8 | 0.003 | 0.325 | 0.003 | 0.009 | 0.011 | 0.118 | 0.004 | 0.000 | 0.001 | 57 | 0.701 |
| 5.0 | 0.004 | 0.344 | 0.002 | 0.013 | 0.014 | 0.154 | 0.004 | 0.000 | 0.000 | 60.2 | 0.79 |
| 5.2 | 0.004 | 0.280 | 0.001 | 0.016 | 0.017 | 0.133 | 0.004 | 0.000 | 0.000 | 60 | 0.859 |
| 5.4 | 0.004 | 0.223 | 0.000 | 0.013 | 0.019 | 0.088 | 0.003 | 0.000 | 0.000 | 59.9 | 0.935 |
| 5.6 | 0.013 | 0.276 | 0.002 | 0.016 | 0.019 | 0.067 | 0.003 | 0.000 | 0.000 | 63.5 | 1.07 |
| 5.8 | 0.019 | 0.311 | 0.002 | 0.021 | 0.016 | 0.057 | 0.003 | 0.000 | 0.000 | 61 | 1.09 |
| 6.0 | 0.009 | 0.181 | 0.001 | 0.016 | 0.009 | 0.036 | 0.002 | 0.000 | 0.000 | 44.9 | 0.842 |
| 6.2 | 0.002 | 0.064 | 0.000 | 0.008 | 0.003 | 0.016 | 0.001 | 0.000 | 0.000 | 26.3 | 0.495 |
| 6.4 | 0.002 | 0.053 | 0.001 | 0.002 | 0.001 | 0.004 | 0.000 | 0.000 | 0.000 | 19.9 | 0.305 |
| 6.6 | 0.010 | 0.195 | 0.003 | 0.000 | 0.000 | 0.000 | 0.000 | 0.000 | 0.000 | 25.8 | 0.302 |
| 6.8 | 0.014 | 0.312 | 0.006 | 0.000 | 0.000 | 0.000 | 0.000 | 0.000 | 0.000 | 31.1 | 0.324 |
| 7.0 | 0.007 | 0.260 | 0.005 | 0.000 | 0.000 | 0.000 | 0.000 | 0.000 | 0.000 | 27.4 | 0.26 |
| 7.2 | 0.002 | 0.181 | 0.003 | 0.000 | 0.000 | 0.000 | 0.000 | 0.000 | 0.000 | 18.7 | 0.159 |
| 7.4 | 0.001 | 0.103 | 0.002 | 0.000 | 0.000 | 0.000 | 0.000 | 0.000 | 0.000 | 10.4 | 0.0796 |
| 7.6 | 0.000 | 0.021 | 0.000 | 0.000 | 0.000 | 0.000 | 0.000 | 0.000 | 0.000 | 4.3 | 0.0313 |
| 11.8 | 0.002 | 0.000 | 0.000 | 0.000 | 0.000 | 0.000 | 0.000 | 0.000 | 0.000 | 22.5 | 0.446 |
| 12.0 | 0.039 | 0.006 | 0.000 | 0.000 | 0.000 | 0.000 | 0.000 | 0.000 | 0.000 | 68.3 | 1.36 |
| 12.2 | 0.158 | 0.024 | 0.001 | 0.000 | 0.000 | 0.000 | 0.000 | 0.001 | 0.000 | 115 | 2.39 |
| 12.4 | 0.119 | 0.018 | 0.001 | 0.000 | 0.000 | 0.000 | 0.000 | 0.001 | 0.000 | 123 | 3.49 |
| 12.6 | 0.017 | 0.002 | 0.000 | 0.000 | 0.000 | 0.000 | 0.000 | 0.008 | 0.000 | 167 | 9.08 |
| 12.8 | 0.001 | 0.000 | 0.000 | 0.000 | 0.000 | 0.000 | 0.000 | 0.179 | 0.000 | 370 | 25 |
| 13.0 | 0.001 | 0.000 | 0.000 | 0.000 | 0.000 | 0.000 | 0.000 | 0.732 | 0.000 | 604 | 41.7 |
| 13.2 | 0.001 | 0.000 | 0.000 | 0.000 | 0.000 | 0.000 | 0.000 | 0.605 | 0.000 | 563 | 39 |
| 13.4 | 0.000 | 0.000 | 0.000 | 0.000 | 0.000 | 0.000 | 0.000 | 0.108 | 0.000 | 292 | 20.3 |
| 13.6 | 0.000 | 0.000 | 0.000 | 0.000 | 0.000 | 0.000 | 0.000 | 0.004 | 0.000 | 84.7 | 5.87 |
| 14.2 | 0.002 | 0.000 | 0.000 | 0.000 | 0.000 | 0.000 | 0.000 | 0.000 | 0.000 | 22.3 | 0.438 |
| 14.4 | 0.038 | 0.005 | 0.000 | 0.000 | 0.000 | 0.000 | 0.000 | 0.000 | 0.000 | 69 | 1.34 |
| 14.6 | 0.163 | 0.020 | 0.002 | 0.000 | 0.000 | 0.000 | 0.000 | 0.000 | 0.000 | 116 | 2.26 |
| 14.8 | 0.129 | 0.016 | 0.001 | 0.000 | 0.000 | 0.000 | 0.000 | 0.000 | 0.000 | 107 | 2.08 |
| 15.0 | 0.019 | 0.002 | 0.000 | 0.000 | 0.000 | 0.000 | 0.000 | 0.000 | 0.000 | 53.5 | 1.04 |
| 15.2 | 0.000 | 0.000 | 0.000 | 0.000 | 0.000 | 0.000 | 0.000 | 0.000 | 0.000 | 14.6 | 0.285 |
| 17.4 | 0.002 | 0.000 | 0.000 | 0.000 | 0.000 | 0.000 | 0.000 | 0.000 | 0.000 | 39.9 | 0.769 |
| 17.6 | 0.046 | 0.000 | 0.000 | 0.000 | 0.006 | 0.005 | 0.001 | 0.000 | 0.000 | 157 | 3.04 |
| 17.8 | 0.311 | 0.002 | 0.000 | 0.005 | 0.038 | 0.033 | 0.009 | 0.000 | 0.000 | 363 | 7.07 |
| 18.0 | 0.614 | 0.004 | 0.000 | 0.017 | 0.065 | 0.061 | 0.023 | 0.000 | 0.000 | 507 | 9.94 |
| 18.2 | 0.401 | 0.003 | 0.000 | 0.018 | 0.036 | 0.034 | 0.018 | 0.000 | 0.000 | 466 | 9.17 |
| 18.4 | 0.192 | 0.001 | 0.000 | 0.006 | 0.013 | 0.015 | 0.007 | 0.000 | 0.000 | 375 | 7.39 |
| 18.6 | 0.370 | 0.000 | 0.000 | 0.004 | 0.020 | 0.033 | 0.008 | 0.000 | 0.000 | 364 | 7.14 |
| 18.8 | 0.353 | 0.001 | 0.000 | 0.008 | 0.018 | 0.031 | 0.007 | 0.000 | 0.000 | 343 | 6.75 |
| 19.0 | 0.201 | 0.000 | 0.000 | 0.009 | 0.011 | 0.014 | 0.004 | 0.000 | 0.000 | 261 | 5.19 |
| 19.2 | 0.132 | 0.000 | 0.000 | 0.009 | 0.007 | 0.006 | 0.002 | 0.000 | 0.000 | 178 | 3.6 |
| 19.4 | 0.097 | 0.000 | 0.000 | 0.009 | 0.005 | 0.003 | 0.001 | 0.000 | 0.000 | 127 | 2.62 |
| 19.6 | 0.079 | 0.000 | 0.000 | 0.009 | 0.004 | 0.001 | 0.001 | 0.000 | 0.000 | 95.6 | 2.01 |
| 19.8 | 0.059 | 0.000 | 0.000 | 0.008 | 0.002 | 0.001 | 0.001 | 0.000 | 0.000 | 67.8 | 1.45 |
| 20.0 | 0.028 | 0.000 | 0.000 | 0.004 | 0.001 | 0.000 | 0.000 | 0.000 | 0.000 | 38.5 | 0.829 |
| 20.2 | 0.004 | 0.000 | 0.000 | 0.001 | 0.000 | 0.000 | 0.000 | 0.000 | 0.000 | 15.2 | 0.328 |
| 25.4 | 0.011 | 0.003 | 0.000 | 0.000 | 0.000 | 0.000 | 0.000 | 0.000 | 0.000 | 45.9 | 0.883 |
| 25.6 | 0.104 | 0.029 | 0.004 | 0.000 | 0.000 | 0.000 | 0.000 | 0.000 | 0.000 | 104 | 2 |
| 25.8 | 0.188 | 0.053 | 0.007 | 0.000 | 0.000 | 0.000 | 0.000 | 0.000 | 0.000 | 129 | 2.48 |
| 26.0 | 0.065 | 0.018 | 0.003 | 0.000 | 0.000 | 0.000 | 0.000 | 0.000 | 0.000 | 87.8 | 1.69 |
| 26.2 | 0.005 | 0.001 | 0.000 | 0.000 | 0.000 | 0.000 | 0.000 | 0.000 | 0.000 | 33 | 0.634 |
| 26.8 | 0.011 | 0.003 | 0.000 | 0.000 | 0.000 | 0.000 | 0.000 | 0.000 | 0.000 | 47.5 | 0.916 |
| 27.0 | 0.108 | 0.026 | 0.003 | 0.000 | 0.000 | 0.000 | 0.000 | 0.000 | 0.000 | 108 | 2.07 |
| 27.2 | 0.196 | 0.046 | 0.006 | 0.000 | 0.000 | 0.000 | 0.000 | 0.000 | 0.000 | 133 | 2.57 |
| 27.4 | 0.068 | 0.016 | 0.002 | 0.000 | 0.000 | 0.000 | 0.000 | 0.000 | 0.000 | 90.7 | 1.75 |
| 27.6 | 0.005 | 0.001 | 0.000 | 0.000 | 0.000 | 0.000 | 0.000 | 0.000 | 0.000 | 33.8 | 0.653 |

The peaks at 1.5 keV are below. A peak's place in LAK is the energy that has the same share of the electrons above it.

| Phase | Binding energy (eV) | In LAK (eV) | Height (b/eV per atom) | Made of |
| --- | --- | --- | --- | --- |
| S7 | 1.1 ± <0.1 | 1.1 | 847 | Xe p 99% |
| S7 | 13.1 ± <0.1 | 13.1 | 627 | Xe s 100% |
| S7 | 14.7 ± 0.5 | 15.2 | 120 | O s 99% |
| S7 | 18.0 ± 0.5 | 18.5 | 507 | O s 92% |
| S7 | 25.8 ± 0.3 | 26.1 | 129 | O s 98% |
| S7 | 27.2 ± 0.4 | 27.6 | 133 | O s 98% |

### TiO2, a competing phase

In r²SCAN, on a 6×6×5 mesh, the highest filled level is at 5.1372 eV. The settings and the last cycles are below, and then, as a sample of VASP's projections, those of the highest filled band at the first k-point. The atoms are 8 O, 4 Ti, in that order.

```
ENCUT = 500
ISMEAR = 0
SIGMA = 0.03
METAGGA = R2SCAN
LORBIT = 1
RWIGS = 0.85 1.45

       N       E                     dE             d eps       ncg     rms          rms(c)
DAV:   6    -0.148838113560E+03   -0.77022E-04   -0.67267E-04  9928   0.265E-01    0.146E-02
DAV:   7    -0.148838123375E+03   -0.98151E-05   -0.11112E-04  7720   0.115E-01
   1 F= -.14883812E+03 E0= -.14883812E+03  d E =-.527529E-11

band    48 # energy    5.13722141 # occ.  1.99999999
ion      s     py     pz     px    dxy    dyz    dz2    dxz  x2-y2  fy3x2   fxyz   fyz2    fz3   fxz2   fzx2    fx3    tot
    1  0.000  0.003  0.021  0.067  0.000  0.000  0.000  0.000  0.000  0.000  0.000  0.000  0.000  0.000  0.000  0.000  0.091
    2  0.000  0.003  0.021  0.067  0.000  0.000  0.000  0.000  0.000  0.000  0.000  0.000  0.000  0.000  0.000  0.000  0.091
    3  0.000  0.003  0.021  0.067  0.000  0.000  0.000  0.000  0.000  0.000  0.000  0.000  0.000  0.000  0.000  0.000  0.091
    4  0.000  0.003  0.021  0.067  0.000  0.000  0.000  0.000  0.000  0.000  0.000  0.000  0.000  0.000  0.000  0.000  0.091
    5  0.000  0.003  0.021  0.067  0.000  0.000  0.000  0.000  0.000  0.000  0.000  0.000  0.000  0.000  0.000  0.000  0.091
    6  0.000  0.003  0.021  0.067  0.000  0.000  0.000  0.000  0.000  0.000  0.000  0.000  0.000  0.000  0.000  0.000  0.091
    7  0.000  0.003  0.021  0.067  0.000  0.000  0.000  0.000  0.000  0.000  0.000  0.000  0.000  0.000  0.000  0.000  0.091
    8  0.000  0.003  0.021  0.067  0.000  0.000  0.000  0.000  0.000  0.000  0.000  0.000  0.000  0.000  0.000  0.000  0.091
    9  0.000  0.000  0.001  0.000  0.000  0.006  0.000  0.000  0.000  0.000  0.000  0.000  0.005  0.002  0.001  0.005  0.019
   10  0.000  0.000  0.001  0.000  0.000  0.006  0.000  0.000  0.000  0.000  0.000  0.000  0.005  0.002  0.001  0.005  0.019
   11  0.000  0.000  0.001  0.000  0.000  0.006  0.000  0.000  0.000  0.000  0.000  0.000  0.005  0.002  0.001  0.005  0.019
   12  0.000  0.000  0.001  0.000  0.000  0.006  0.000  0.000  0.000  0.000  0.000  0.000  0.005  0.002  0.001  0.005  0.019
tot    0.001  0.022  0.169  0.541  0.001  0.024  0.000  0.000  0.000  0.000  0.000  0.000  0.019  0.007  0.004  0.019  0.807
```

In LAK, on a 6×6×5 mesh, the highest filled level is at 5.3359 eV. The settings and the last cycles are below, and then, as a sample of VASP's projections, those of the highest filled band at the first k-point. The atoms are 8 O, 4 Ti, in that order.

```
ENCUT = 500
ISMEAR = 0
SIGMA = 0.03
METAGGA = LAK
LORBIT = 1
RWIGS = 0.85 1.45

       N       E                     dE             d eps       ncg     rms          rms(c)
DAV:   9    -0.925572440594E+02    0.51022E-04   -0.13769E-04  7760   0.145E-01    0.207E-02
DAV:  10    -0.925572411586E+02    0.29007E-05   -0.43439E-05  5240   0.972E-02
   1 F= -.92557241E+02 E0= -.92557241E+02  d E =-.137429E-30

band    48 # energy    5.33594524 # occ.  2.00000000
ion      s     py     pz     px    dxy    dyz    dz2    dxz  x2-y2  fy3x2   fxyz   fyz2    fz3   fxz2   fzx2    fx3    tot
    1  0.000  0.003  0.021  0.067  0.000  0.000  0.000  0.000  0.000  0.000  0.000  0.000  0.000  0.000  0.000  0.000  0.091
    2  0.000  0.003  0.021  0.067  0.000  0.000  0.000  0.000  0.000  0.000  0.000  0.000  0.000  0.000  0.000  0.000  0.091
    3  0.000  0.003  0.021  0.067  0.000  0.000  0.000  0.000  0.000  0.000  0.000  0.000  0.000  0.000  0.000  0.000  0.091
    4  0.000  0.003  0.021  0.067  0.000  0.000  0.000  0.000  0.000  0.000  0.000  0.000  0.000  0.000  0.000  0.000  0.091
    5  0.000  0.003  0.021  0.067  0.000  0.000  0.000  0.000  0.000  0.000  0.000  0.000  0.000  0.000  0.000  0.000  0.091
    6  0.000  0.003  0.021  0.067  0.000  0.000  0.000  0.000  0.000  0.000  0.000  0.000  0.000  0.000  0.000  0.000  0.091
    7  0.000  0.003  0.021  0.067  0.000  0.000  0.000  0.000  0.000  0.000  0.000  0.000  0.000  0.000  0.000  0.000  0.091
    8  0.000  0.003  0.021  0.067  0.000  0.000  0.000  0.000  0.000  0.000  0.000  0.000  0.000  0.000  0.000  0.000  0.091
    9  0.000  0.000  0.001  0.000  0.000  0.005  0.000  0.000  0.000  0.000  0.000  0.000  0.005  0.002  0.001  0.005  0.019
   10  0.000  0.000  0.001  0.000  0.000  0.005  0.000  0.000  0.000  0.000  0.000  0.000  0.005  0.002  0.001  0.005  0.019
   11  0.000  0.000  0.001  0.000  0.000  0.005  0.000  0.000  0.000  0.000  0.000  0.000  0.005  0.002  0.001  0.005  0.019
   12  0.000  0.000  0.001  0.000  0.000  0.005  0.000  0.000  0.000  0.000  0.000  0.000  0.005  0.002  0.001  0.005  0.019
tot    0.000  0.023  0.173  0.536  0.001  0.022  0.000  0.000  0.000  0.000  0.000  0.000  0.019  0.007  0.004  0.019  0.804
```

The filled states of r²SCAN, per eV and atom, summed from VASP's projections with a Gaussian of standard deviation 0.15 eV, and the two spectra in barns per eV and atom, are below. Rows with next to no filled states are left out.

| Binding energy (eV) | O s | O p | Ti s | Ti p | Ti d | Ti f | At 1.5 keV | At 6 keV |
| --- | --- | --- | --- | --- | --- | --- | --- | --- |
| -0.2 | 0.000 | 0.010 | 0.000 | 0.000 | 0.001 | 0.000 | 5.71 | 0.0392 |
| 0.0 | 0.000 | 0.102 | 0.000 | 0.002 | 0.007 | 0.004 | 18.5 | 0.13 |
| 0.2 | 0.001 | 0.392 | 0.002 | 0.008 | 0.034 | 0.015 | 38.5 | 0.277 |
| 0.4 | 0.001 | 0.595 | 0.003 | 0.013 | 0.060 | 0.025 | 55.2 | 0.407 |
| 0.6 | 0.002 | 0.534 | 0.002 | 0.016 | 0.063 | 0.027 | 62.6 | 0.482 |
| 0.8 | 0.002 | 0.522 | 0.003 | 0.022 | 0.064 | 0.031 | 66.4 | 0.544 |
| 1.0 | 0.002 | 0.520 | 0.003 | 0.029 | 0.068 | 0.032 | 71.9 | 0.637 |
| 1.2 | 0.002 | 0.534 | 0.004 | 0.039 | 0.074 | 0.032 | 79.9 | 0.768 |
| 1.4 | 0.003 | 0.581 | 0.007 | 0.051 | 0.082 | 0.035 | 88 | 0.918 |
| 1.6 | 0.003 | 0.556 | 0.009 | 0.054 | 0.081 | 0.033 | 92.5 | 1.05 |
| 1.8 | 0.004 | 0.506 | 0.013 | 0.052 | 0.084 | 0.030 | 94.4 | 1.15 |
| 2.0 | 0.004 | 0.514 | 0.016 | 0.055 | 0.101 | 0.030 | 95.6 | 1.23 |
| 2.2 | 0.004 | 0.485 | 0.017 | 0.051 | 0.111 | 0.027 | 94.9 | 1.26 |
| 2.4 | 0.004 | 0.454 | 0.018 | 0.045 | 0.116 | 0.024 | 91.9 | 1.27 |
| 2.6 | 0.005 | 0.443 | 0.021 | 0.040 | 0.125 | 0.022 | 86.6 | 1.25 |
| 2.8 | 0.004 | 0.350 | 0.020 | 0.029 | 0.108 | 0.016 | 80.1 | 1.2 |
| 3.0 | 0.003 | 0.345 | 0.020 | 0.027 | 0.120 | 0.014 | 77.5 | 1.16 |
| 3.2 | 0.004 | 0.396 | 0.021 | 0.032 | 0.150 | 0.015 | 77.2 | 1.12 |
| 3.4 | 0.003 | 0.331 | 0.016 | 0.026 | 0.142 | 0.010 | 75 | 1.03 |
| 3.6 | 0.002 | 0.337 | 0.014 | 0.024 | 0.171 | 0.008 | 77.2 | 1.01 |
| 3.8 | 0.002 | 0.405 | 0.017 | 0.031 | 0.210 | 0.008 | 89.5 | 1.17 |
| 4.0 | 0.002 | 0.494 | 0.024 | 0.045 | 0.240 | 0.009 | 108 | 1.5 |
| 4.2 | 0.003 | 0.565 | 0.033 | 0.058 | 0.267 | 0.009 | 124 | 1.87 |
| 4.4 | 0.003 | 0.560 | 0.045 | 0.054 | 0.264 | 0.008 | 126 | 2.13 |
| 4.6 | 0.002 | 0.450 | 0.054 | 0.034 | 0.208 | 0.007 | 110 | 2.09 |
| 4.8 | 0.002 | 0.300 | 0.048 | 0.016 | 0.134 | 0.005 | 77.6 | 1.63 |
| 5.0 | 0.001 | 0.098 | 0.019 | 0.004 | 0.041 | 0.002 | 40.4 | 0.916 |
| 5.2 | 0.000 | 0.014 | 0.003 | 0.000 | 0.005 | 0.000 | 14.3 | 0.342 |
| 5.4 | 0.000 | 0.001 | 0.000 | 0.000 | 0.000 | 0.000 | 3.28 | 0.0822 |
| 16.6 | 0.006 | 0.000 | 0.000 | 0.001 | 0.000 | 0.000 | 94.6 | 1.83 |
| 16.8 | 0.128 | 0.000 | 0.001 | 0.014 | 0.005 | 0.005 | 343 | 6.64 |
| 17.0 | 0.701 | 0.000 | 0.005 | 0.071 | 0.037 | 0.025 | 750 | 14.5 |
| 17.2 | 1.167 | 0.001 | 0.011 | 0.101 | 0.082 | 0.036 | 1050 | 20.3 |
| 17.4 | 0.943 | 0.001 | 0.014 | 0.061 | 0.091 | 0.023 | 1030 | 20.1 |
| 17.6 | 0.699 | 0.001 | 0.020 | 0.035 | 0.073 | 0.012 | 811 | 16 |
| 17.8 | 0.443 | 0.001 | 0.025 | 0.022 | 0.036 | 0.007 | 575 | 11.5 |
| 18.0 | 0.310 | 0.001 | 0.027 | 0.015 | 0.016 | 0.005 | 392 | 8.01 |
| 18.2 | 0.200 | 0.000 | 0.022 | 0.009 | 0.007 | 0.003 | 262 | 5.46 |
| 18.4 | 0.126 | 0.000 | 0.017 | 0.005 | 0.002 | 0.002 | 167 | 3.54 |
| 18.6 | 0.072 | 0.000 | 0.011 | 0.002 | 0.001 | 0.001 | 98.2 | 2.11 |
| 18.8 | 0.032 | 0.000 | 0.005 | 0.001 | 0.000 | 0.000 | 49.3 | 1.07 |
| 19.0 | 0.006 | 0.000 | 0.001 | 0.000 | 0.000 | 0.000 | 18.8 | 0.412 |
| 33.2 | 0.000 | 0.000 | 0.000 | 0.009 | 0.000 | 0.000 | 464 | 6.5 |
| 33.4 | 0.001 | 0.002 | 0.000 | 0.335 | 0.000 | 0.000 | 1820 | 25.5 |
| 33.6 | 0.009 | 0.011 | 0.000 | 2.517 | 0.000 | 0.000 | 4070 | 57.1 |
| 33.8 | 0.028 | 0.016 | 0.000 | 4.322 | 0.000 | 0.000 | 5540 | 77.8 |
| 34.0 | 0.022 | 0.006 | 0.000 | 2.127 | 0.000 | 0.000 | 5630 | 79.1 |

The peaks at 1.5 keV are below. A peak's place in LAK is the energy that has the same share of the electrons above it.

| Phase | Binding energy (eV) | In LAK (eV) | Height (b/eV per atom) | Made of |
| --- | --- | --- | --- | --- |
| TiO2 | 2.0 ± <0.1 | 2.0 | 95.6 | O p 43%, Ti p 31%, Ti s 12%, Ti d 10% |
| TiO2 | 4.3 ± <0.1 | 4.3 | 127 | O p 34%, Ti s 23%, Ti p 22%, Ti d 19% |
| TiO2 | 17.3 ± 0.6 | 17.9 | 1080 | O s 95% |
| TiO2 | 33.9 | none | 5670 | Ti p 100% |

### Xe, a competing phase

In r²SCAN, on a 8×8×8 mesh, the highest filled level is at -4.0806 eV. The settings and the last cycles are below, and then, as a sample of VASP's projections, those of the highest filled band at the first k-point. The atoms are 1 Xe, in that order.

```
ENCUT = 500
ISMEAR = 0
SIGMA = 0.03
METAGGA = R2SCAN
LORBIT = 1
RWIGS = 1.4

       N       E                     dE             d eps       ncg     rms          rms(c)
DAV:   5    -0.238501580798E+02   -0.33711E-05   -0.24260E-06  1328   0.901E-03    0.444E-03
DAV:   6    -0.238501579927E+02    0.87093E-07   -0.15971E-08  1504   0.720E-04
   1 F= -.23850158E+02 E0= -.23850158E+02  d E =-.591433E-11

band     4 # energy   -4.08058200 # occ.  1.99999999
ion      s     py     pz     px    dxy    dyz    dz2    dxz  x2-y2  fy3x2   fxyz   fyz2    fz3   fxz2   fzx2    fx3    tot
    1  0.000  0.119  0.476  0.119  0.000  0.000  0.000  0.000  0.000  0.000  0.000  0.000  0.000  0.000  0.000  0.000  0.713
```

In LAK, on a 8×8×8 mesh, the highest filled level is at -4.0243 eV. The settings and the last cycles are below, and then, as a sample of VASP's projections, those of the highest filled band at the first k-point. The atoms are 1 Xe, in that order.

```
ENCUT = 500
ISMEAR = 0
SIGMA = 0.03
METAGGA = LAK
LORBIT = 1
RWIGS = 1.4

       N       E                     dE             d eps       ncg     rms          rms(c)
DAV:   6     0.361157047076E+02    0.24006E-05   -0.58705E-07  1360   0.501E-03    0.479E-04
DAV:   7     0.361157051123E+02    0.40473E-06   -0.63868E-09  1440   0.618E-04
   1 F= 0.36115705E+02 E0= 0.36115705E+02  d E =-.526687E-19

band     4 # energy   -4.02430690 # occ.  2.00000000
ion      s     py     pz     px    dxy    dyz    dz2    dxz  x2-y2  fy3x2   fxyz   fyz2    fz3   fxz2   fzx2    fx3    tot
    1  0.000  0.118  0.475  0.118  0.000  0.000  0.000  0.000  0.000  0.000  0.000  0.000  0.000  0.000  0.000  0.000  0.711
```

The filled states of r²SCAN, per eV and atom, summed from VASP's projections with a Gaussian of standard deviation 0.15 eV, and the two spectra in barns per eV and atom, are below. Rows with next to no filled states are left out.

| Binding energy (eV) | Xe s | Xe p | At 1.5 keV | At 6 keV |
| --- | --- | --- | --- | --- |
| -0.4 | 0.000 | 0.005 | 150 | 7.17 |
| -0.2 | 0.000 | 0.151 | 650 | 31.1 |
| 0.0 | 0.000 | 1.143 | 1760 | 84.1 |
| 0.2 | 0.001 | 3.023 | 3080 | 148 |
| 0.4 | 0.001 | 3.699 | 3720 | 178 |
| 0.6 | 0.002 | 2.919 | 3360 | 161 |
| 0.8 | 0.003 | 1.903 | 2570 | 123 |
| 1.0 | 0.004 | 1.353 | 2050 | 98.5 |
| 1.2 | 0.005 | 1.587 | 1980 | 95.1 |
| 1.4 | 0.005 | 2.015 | 1880 | 90.4 |
| 1.6 | 0.002 | 1.147 | 1330 | 63.9 |
| 1.8 | 0.000 | 0.252 | 618 | 29.6 |
| 2.0 | 0.000 | 0.019 | 179 | 8.6 |
| 12.0 | 0.008 | 0.000 | 303 | 21 |
| 12.2 | 0.313 | 0.000 | 1180 | 81.6 |
| 12.4 | 2.416 | 0.000 | 2540 | 176 |
| 12.6 | 3.824 | 0.000 | 3070 | 213 |
| 12.8 | 1.468 | 0.000 | 2100 | 146 |
| 13.0 | 0.166 | 0.000 | 826 | 57.3 |
| 13.2 | 0.005 | 0.000 | 188 | 13.1 |

The peaks at 1.5 keV are below. A peak's place in LAK is the energy that has the same share of the electrons above it.

| Phase | Binding energy (eV) | In LAK (eV) | Height (b/eV per atom) | Made of |
| --- | --- | --- | --- | --- |
| Xe | 0.4 ± <0.1 | 0.4 | 3720 | Xe p 100% |
| Xe | 12.6 ± <0.1 | 12.6 | 3070 | Xe s 100% |

### O2, a competing phase

In r²SCAN, on a 8×7×3 mesh, the highest filled level is at -2.1531 eV. The settings and the last cycles are below, and then, as a sample of VASP's projections, those of the highest filled band of spin up at the first k-point. The atoms are 8 O, in that order.

```
ENCUT = 500
ISMEAR = 0
SIGMA = 0.03
ISPIN = 2
METAGGA = R2SCAN
LORBIT = 1
RWIGS = 0.85

       N       E                     dE             d eps       ncg     rms          rms(c)
DAV:  17    -0.482818109907E+02    0.11030E-04   -0.31540E-06  9820   0.171E-02    0.362E-03
DAV:  18    -0.482818053026E+02    0.56881E-05   -0.54701E-07  8300   0.104E-02
   1 F= -.48281805E+02 E0= -.48281805E+02  d E =-.384594E-16  mag=     8.0000

band    28 # energy   -2.19213121 # occ.  1.00000000
ion      s     py     pz     px    dxy    dyz    dz2    dxz  x2-y2    tot
    1  0.000  0.008  0.040  0.082  0.001  0.000  0.001  0.000  0.000  0.132
    2  0.000  0.010  0.038  0.040  0.000  0.000  0.001  0.000  0.000  0.089
    3  0.000  0.012  0.038  0.034  0.000  0.000  0.001  0.000  0.000  0.085
    4  0.000  0.011  0.041  0.039  0.000  0.000  0.001  0.000  0.000  0.092
    5  0.000  0.010  0.039  0.039  0.000  0.000  0.001  0.000  0.000  0.090
    6  0.000  0.008  0.041  0.082  0.001  0.000  0.001  0.000  0.000  0.133
    7  0.000  0.011  0.041  0.040  0.000  0.000  0.001  0.000  0.000  0.093
    8  0.000  0.012  0.037  0.034  0.000  0.000  0.001  0.000  0.000  0.084
tot    0.000  0.082  0.316  0.390  0.003  0.001  0.005  0.001  0.000  0.798
```

In LAK, on a 8×7×3 mesh, the highest filled level is at -2.2341 eV. The settings and the last cycles are below, and then, as a sample of VASP's projections, those of the highest filled band of spin up at the first k-point. The atoms are 8 O, in that order.

```
ENCUT = 500
ISMEAR = 0
SIGMA = 0.03
ISPIN = 2
METAGGA = LAK
LORBIT = 1
RWIGS = 0.85

       N       E                     dE             d eps       ncg     rms          rms(c)
DAV:  17    -0.385866762168E+02   -0.28541E-04   -0.32696E-06 10032   0.238E-02    0.332E-03
DAV:  18    -0.385866719520E+02    0.42649E-05   -0.14234E-06  8312   0.128E-02
   1 F= -.38586672E+02 E0= -.38586672E+02  d E =-.380782E-14  mag=     8.0000

band    28 # energy   -2.27346522 # occ.  1.00000000
ion      s     py     pz     px    dxy    dyz    dz2    dxz  x2-y2    tot
    1  0.000  0.008  0.040  0.082  0.001  0.000  0.001  0.000  0.000  0.132
    2  0.000  0.010  0.038  0.040  0.000  0.000  0.001  0.000  0.000  0.089
    3  0.000  0.012  0.038  0.034  0.000  0.000  0.001  0.000  0.000  0.085
    4  0.000  0.011  0.041  0.038  0.000  0.000  0.001  0.000  0.000  0.092
    5  0.000  0.010  0.039  0.039  0.000  0.000  0.001  0.000  0.000  0.090
    6  0.000  0.008  0.041  0.081  0.001  0.000  0.001  0.000  0.000  0.132
    7  0.000  0.011  0.041  0.040  0.000  0.000  0.001  0.000  0.000  0.093
    8  0.000  0.012  0.037  0.034  0.000  0.000  0.001  0.000  0.000  0.084
tot    0.000  0.082  0.317  0.389  0.003  0.001  0.005  0.001  0.000  0.797
```

The filled states of r²SCAN, per eV and atom, summed from VASP's projections with a Gaussian of standard deviation 0.15 eV, and the two spectra in barns per eV and atom, are below. Rows with next to no filled states are left out.

| Binding energy (eV) | O s | O p | O d | At 1.5 keV | At 6 keV |
| --- | --- | --- | --- | --- | --- |
| -0.4 | 0.000 | 0.004 | 0.000 | 5.55 | 0.0273 |
| -0.2 | 0.000 | 0.095 | 0.001 | 21.8 | 0.107 |
| 0.0 | 0.000 | 0.617 | 0.008 | 51.4 | 0.254 |
| 0.2 | 0.000 | 1.233 | 0.016 | 76.3 | 0.377 |
| 0.4 | 0.001 | 1.086 | 0.015 | 74.4 | 0.37 |
| 0.6 | 0.000 | 0.582 | 0.008 | 49.8 | 0.249 |
| 0.8 | 0.000 | 0.165 | 0.002 | 23.1 | 0.116 |
| 1.0 | 0.000 | 0.018 | 0.000 | 7.24 | 0.0366 |
| 1.2 | 0.000 | 0.001 | 0.000 | 1.48 | 0.00746 |
| 3.8 | 0.000 | 0.014 | 0.000 | 6.55 | 0.0341 |
| 4.0 | 0.000 | 0.150 | 0.004 | 20.7 | 0.11 |
| 4.2 | 0.001 | 0.550 | 0.013 | 41.6 | 0.227 |
| 4.4 | 0.003 | 0.822 | 0.019 | 56 | 0.319 |
| 4.6 | 0.004 | 0.643 | 0.015 | 56.3 | 0.343 |
| 4.8 | 0.006 | 0.499 | 0.011 | 49.8 | 0.331 |
| 5.0 | 0.007 | 0.500 | 0.011 | 41.4 | 0.297 |
| 5.2 | 0.004 | 0.267 | 0.006 | 32.6 | 0.275 |
| 5.4 | 0.006 | 0.105 | 0.002 | 36 | 0.421 |
| 5.6 | 0.033 | 0.281 | 0.004 | 58.9 | 0.792 |
| 5.8 | 0.058 | 0.492 | 0.008 | 80.6 | 1.11 |
| 6.0 | 0.048 | 0.430 | 0.007 | 80.7 | 1.1 |
| 6.2 | 0.032 | 0.307 | 0.005 | 69.5 | 0.921 |
| 6.4 | 0.023 | 0.259 | 0.004 | 75.1 | 0.918 |
| 6.6 | 0.043 | 0.700 | 0.013 | 109 | 1.21 |
| 6.8 | 0.065 | 1.381 | 0.025 | 138 | 1.43 |
| 7.0 | 0.037 | 1.189 | 0.021 | 126 | 1.21 |
| 7.2 | 0.014 | 0.724 | 0.013 | 92.7 | 0.8 |
| 7.4 | 0.010 | 0.632 | 0.011 | 68.7 | 0.543 |
| 7.6 | 0.011 | 0.640 | 0.012 | 52.1 | 0.401 |
| 7.8 | 0.005 | 0.267 | 0.005 | 31 | 0.238 |
| 8.0 | 0.001 | 0.029 | 0.001 | 11.9 | 0.0916 |
| 8.2 | 0.000 | 0.001 | 0.000 | 2.69 | 0.0208 |
| 11.8 | 0.002 | 0.000 | 0.000 | 43.3 | 0.84 |
| 12.0 | 0.053 | 0.008 | 0.000 | 171 | 3.31 |
| 12.2 | 0.363 | 0.054 | 0.003 | 394 | 7.63 |
| 12.4 | 0.715 | 0.107 | 0.005 | 538 | 10.4 |
| 12.6 | 0.455 | 0.069 | 0.003 | 437 | 8.48 |
| 12.8 | 0.092 | 0.014 | 0.001 | 212 | 4.11 |
| 13.0 | 0.005 | 0.001 | 0.000 | 61 | 1.18 |
| 14.2 | 0.001 | 0.000 | 0.000 | 38.2 | 0.742 |
| 14.4 | 0.038 | 0.005 | 0.000 | 165 | 3.2 |
| 14.6 | 0.348 | 0.043 | 0.004 | 407 | 7.89 |
| 14.8 | 0.799 | 0.100 | 0.009 | 575 | 11.2 |
| 15.0 | 0.486 | 0.061 | 0.005 | 468 | 9.08 |
| 15.2 | 0.077 | 0.010 | 0.001 | 219 | 4.25 |
| 15.4 | 0.003 | 0.000 | 0.000 | 58.8 | 1.14 |
| 25.4 | 0.002 | 0.001 | 0.000 | 76 | 1.46 |
| 25.6 | 0.093 | 0.026 | 0.004 | 282 | 5.42 |
| 25.8 | 0.668 | 0.189 | 0.026 | 569 | 11 |
| 26.0 | 0.878 | 0.248 | 0.034 | 629 | 12.1 |
| 26.2 | 0.217 | 0.061 | 0.008 | 380 | 7.31 |
| 26.4 | 0.010 | 0.003 | 0.000 | 127 | 2.43 |
| 26.8 | 0.002 | 0.001 | 0.000 | 78.2 | 1.51 |
| 27.0 | 0.091 | 0.021 | 0.003 | 286 | 5.51 |
| 27.2 | 0.679 | 0.161 | 0.021 | 585 | 11.3 |
| 27.4 | 0.923 | 0.218 | 0.028 | 653 | 12.6 |
| 27.6 | 0.232 | 0.055 | 0.007 | 398 | 7.69 |
| 27.8 | 0.011 | 0.003 | 0.000 | 133 | 2.56 |

The peaks at 1.5 keV are below. A peak's place in LAK is the energy that has the same share of the electrons above it.

| Phase | Binding energy (eV) | In LAK (eV) | Height (b/eV per atom) | Made of |
| --- | --- | --- | --- | --- |
| O2 | 0.3 ± <0.1 | 0.3 | 79.1 | O p 99% |
| O2 | 4.5 ± <0.1 | 4.5 | 57.7 | O p 93% |
| O2 | 5.9 ± 0.1 | 5.8 | 83.4 | O s 60%, O p 40% |
| O2 | 6.8 ± 0.1 | 6.9 | 138 | O p 63%, O s 37% |
| O2 | 12.4 ± 0.3 | 12.7 | 538 | O s 99% |
| O2 | 14.8 ± 0.5 | 15.3 | 575 | O s 99% |
| O2 | 25.9 ± 0.3 | 26.2 | 645 | O s 98% |
| O2 | 27.3 ± 0.4 | 27.7 | 667 | O s 98% |

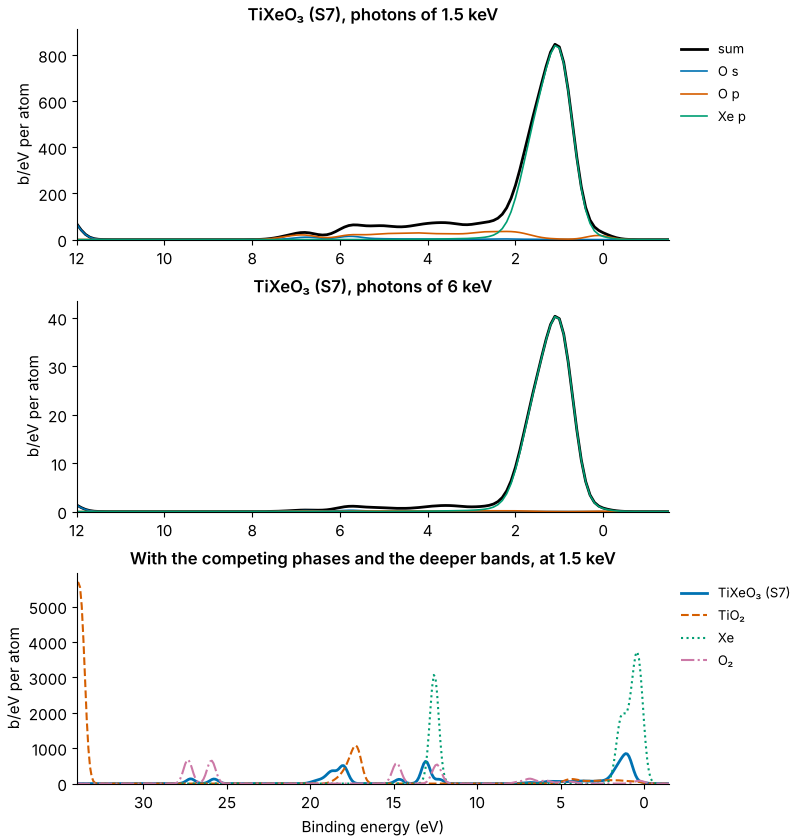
The valence photoemission of TiXeO3 (S7) in r²SCAN without spin–orbit coupling, by orbital at two photon energies, and beside its competing phases. Each crystal's energies are counted from its own valence top, or Fermi level if it has no gap, and lines are drawn 0.6 eV wide. The first two panels are scaled to the upper band, so a deeper peak may run off them.

### Wall times

Each is the whole time from the start to the converged result. Like runs can differ several times over from one machine to another.

```
VASP, r²SCAN, valence states, TiXeO3 (S7), 60 atoms, 500 eV, 4×3×2 k-points: 82.2 min on 60 virtual CPU cores (AMD EPYC)
VASP, LAK, valence states, TiXeO3 (S7), 60 atoms, 500 eV, 4×3×2 k-points: 44.4 min on 60 virtual CPU cores (AMD EPYC)
VASP, r²SCAN, valence states, TiO2, 12 atoms, 500 eV, 6×6×5 k-points: 1.2 min on 16 virtual CPU cores (AMD EPYC)
VASP, LAK, valence states, TiO2, 12 atoms, 500 eV, 6×6×5 k-points: 0.77 min on 16 virtual CPU cores (AMD EPYC)
VASP, r²SCAN, valence states, Xe, 1 atoms, 500 eV, 8×8×8 k-points: 0.23 min on 16 virtual CPU cores (AMD EPYC)
VASP, LAK, valence states, Xe, 1 atoms, 500 eV, 8×8×8 k-points: 0.28 min on 16 virtual CPU cores (AMD EPYC)
VASP, r²SCAN, valence states, O2, 8 atoms, 500 eV, 8×7×3 k-points: 1.1 min on 16 virtual CPU cores (AMD EPYC)
VASP, LAK, valence states, O2, 8 atoms, 500 eV, 8×7×3 k-points: 1.4 min on 16 virtual CPU cores (AMD EPYC)
```

## X-ray absorption at the K edges of TiXeO3, polymorph S7

At a K edge an X-ray lifts a 1s electron into the empty states that have p character at the same atom. The edge's place follows the atom's charge, and its shape the neighbours' arrangement, so it is a fingerprint of the site that needs no long-range order. An electron-loss spectrum at small angles has the same shape.

The hole pulls those states down, so it is put in. For each absorbing site a supercell is converged in r²SCAN at a cutoff of 450 eV, with the atoms held and one electron taken from that atom's 1s shell. With that density held, many more bands are found on a mesh at least as fine, and VASP sums the dipole transitions into the imaginary permittivity ε₂. It prints that multiplied by the factor CH_AMPLIFICATION, and the cross-section is σ = ωε₂V/c, with V the supercell's volume.

A transition's energy is the cost of making the hole, plus the empty level's own energy, which in a metal is counted from the Fermi level. That holds a constant of the absorber's PAW file, so only differences between crystals have meaning. The absorbing atom can have a fuller PAW file than the others, with its hole or without, so one supercell's energy and count of electrons can differ from one absorbing element to the next. The holes are made on sites that are picked to differ in the ground state's core levels and in neighbours, and each stands for the sites that are most like it in both. Quadrupole transitions, spin–orbit coupling, vibrations, multiplets and the hole's lifetime are left out.

Polymorph S7 has the space group P1 and 60 atoms in its cell.

Spins in S7 are parallel (ferromagnetic), as relaxed, which need not be the lowest order; in O2 are parallel (ferromagnetic), as relaxed, which need not be the lowest order. No phase here has a Hubbard U.

For reference, TiO2, Xe and O2 are relaxed in the same way and put through the same calculation. They made up the lowest mixture of competing phases at 0 K in the learned potential of the structure search. DFT may favour another mixture, so a sample that split could hold other phases, with other spectra.

### TiXeO3, polymorph S7

Within 0.02 Å its space group is P1, and its cell of 60 atoms has these vectors in Å, which fix x, y and z: a₁ = (7.4197, 0.0011, 0.0028); a₂ = (0.0039, 8.9718, 0.0059); a₃ = (1.6256, 0.8430, 20.6032). Each atom's number in VASP's tables for this cell (a supercell has its own), its site and its fractional coordinates are:

(This output is printed above, under “Field gradients and hyperfine fields at the nuclei of TiXeO3, polymorph S7”.)

(This table is printed above, under “Field gradients and hyperfine fields at the nuclei of TiXeO3, polymorph S7”.)

Its holes are made in a supercell of 120 atoms, in which a hole's images lie at least 11.6 Å away. The electron leaves the cell, whose charge a uniform background cancels.

With this electronic permittivity, from r²SCAN for independent particles, the images' energy is 0.372 eV.

```
  frequency dependent      REAL DIELECTRIC FUNCTION (independent particle, no local field effects) density-density
     E(ev)        X           Y           Z
  ------------------------------------------------
    0.000000    3.124412    3.721711    2.897407
```

Only the diagonal is shown and used.

A hole in O5's 1s shell, on a 2×2×1 mesh, with a net moment of 24 μB before it. The atom's own moment goes from 0.58 to 0.19 μB. The net moment is held, since making a hole flips no spin. The hole pulls an empty level down to the valence top or below it, and the gap, which is negative if an empty level of one spin lies under a filled one of the other, goes from 2.16 to -0.67 eV. Electrons flow into that level, and the charge may spread. The settings with the hole are below, and then the last cycles without it and with it.

(This output is printed above, under “Core-level photoemission of TiXeO3, polymorph S7”.)

The transitions use 1980 bands on a 3×3×2 mesh, and are amplified 10000 times. These are VASP's rows round the strongest, with the energy in eV on its own scale and ε₂ along xx, yy and zz, cut of the off-diagonal columns, which aren't used:

```
    513.384563314431      0.001682396720      0.001284025984      0.008312897913
    513.407400745026      0.014366324997      0.010964564623      0.070985514605
    513.430238175621      0.080827792420      0.061688857394      0.399378589732
    513.453075606215      0.299621864561      0.228675593264      1.480463064852
    513.475913036810      0.731785903244      0.558509614647      3.615831020429
    513.498750467405      1.177585164741      0.898750700785      5.818572162690
    513.521587898000      1.248528210618      0.952896159883      6.169109378460
    513.544425328594      0.872171997313      0.665655700789      4.309493802143
    513.567262759189      0.401424301615      0.306373696542      1.983479849636
    513.590100189784      0.121731485726      0.092907556246      0.601488135293
    513.612937620378      0.024322035763      0.018563007259      0.120177751682
    513.635775050973      0.003201803378      0.002443674556      0.015820449539
    513.658612481568      0.000277707192      0.000211951323      0.001372180672
```

In the strongest row the mean of xx, yy and zz is 2.79, so before any further broadening σ = 513.5 eV × (2.79/10000) × 2743 Å³/(ħc = 1973.3 eV Å) = 19.9 Mb, as 1 Å² is 100 Mb. The table's scale differs from the bands' by a constant, and on theirs that row is at -1.18 eV.

With the PAW file's arbitrary constant, the hole changes the energy by (-1667.051) − (-1544.532) = -122.519 eV, and the lowest empty level is at -2.457 eV. So on the scale with that constant, which isn't the photon's energy, the transitions begin at -124.976 eV. Another site of O has no edge and is too unlike any that has, so the powder's isn't given.

The K edge of O34 gave nothing, since it stopped with an error.

A hole in Ti11's 1s shell, on a 2×2×1 mesh, with a net moment of 24 μB before it. The net moment is held, since making a hole flips no spin. The hole pulls an empty level down to the valence top or below it, and the gap, which is negative if an empty level of one spin lies under a filled one of the other, goes from 2.25 to 0.02 eV. Electrons flow into that level, and the charge may spread. The settings with the hole are below, and then the last cycles without it and with it.

```
ENCUT = 450
LREAL = Auto
NBANDS = 463
ISMEAR = 0
SIGMA = 0.03
ISPIN = 2
NELECT = 866.0
METAGGA = R2SCAN
ICORELEVEL = 2
CLNT = 2
CLN = 1
CLL = 0
CLZ = 1
NUPDOWN = 24

       N       E                     dE             d eps       ncg     rms          rms(c)
DAV:   4    -0.154685983255E+04   -0.67306E-05   -0.33193E-05  4620   0.222E-02    0.936E-03
DAV:   5    -0.154685983526E+04   -0.27080E-05   -0.26002E-05  4605   0.217E-02
   1 F= -.15468598E+04 E0= -.15468598E+04  d E =-.113425E-37  mag=    24.0000
the core state eigenenergies are
  73-  1s  -4910.3002  2s   -548.0415  2p   -455.8989

       N       E                     dE             d eps       ncg     rms          rms(c)
DAV:   9    -0.165213301329E+04   -0.25237E-03   -0.11814E-04  4920   0.343E-02    0.105E-01
DAV:  10    -0.165213305886E+04   -0.45568E-04   -0.23901E-04  6315   0.357E-02
   1 F= -.16521331E+04 E0= -.16521238E+04  d E =-.185313E-01  mag=    24.0000
```

The transitions use 1980 bands on a 3×3×2 mesh, and are amplified 900000 times. These are VASP's rows round the strongest, with the energy in eV on its own scale and ε₂ along xx, yy and zz, cut of the off-diagonal columns, which aren't used:

```
   4878.783193186337      0.216952091742      0.051384958603      0.144052635523
   4878.809146320381      0.211624385195      0.045218503924      0.151936849338
   4878.835099454425      0.189774026743      0.040204206005      0.169055762258
   4878.861052588470      0.168725571059      0.039430193187      0.189753616188
   4878.887005722514      0.158945524785      0.041854822036      0.203548977393
   4878.912958856557      0.160388613771      0.043910463935      0.211503805130
   4878.938911990602      0.157615640479      0.043814006670      0.218327091462
   4878.964865124646      0.137205403592      0.043771068193      0.217226317784
   4878.990818258691      0.111207221901      0.044924350036      0.204979332842
   4879.016771392734      0.098765887140      0.045670704939      0.194722058661
   4879.042724526778      0.101189295630      0.045488740772      0.198367615236
   4879.068677660823      0.105809038555      0.046129933338      0.209839215165
   4879.094630794867      0.103639612591      0.048018579334      0.214263475207
```

In the strongest row the mean of xx, yy and zz is 0.14, so before any further broadening σ = 4878.9 eV × (0.14/900000) × 2743 Å³/(ħc = 1973.3 eV Å) = 0.105 Mb, as 1 Å² is 100 Mb. The table's scale differs from the bands' by a constant, and on theirs that row is at 14.59 eV.

With the PAW file's arbitrary constant, the hole changes the energy by (-1652.124) − (-1546.860) = -105.264 eV, and the lowest empty level is at -1.726 eV. So on the scale with that constant, which isn't the photon's energy, the transitions begin at -106.990 eV. This site stands for Ti1, Ti2, Ti3, Ti4, Ti5, Ti6, Ti7, Ti8, Ti9, Ti10, Ti11, Ti12.

The K edge of Xe2 gave nothing, since the electrons didn't settle.

A hole in Xe4's 1s shell, on a 2×2×1 mesh, with a net moment of 24 μB before it. The net moment is held, since making a hole flips no spin. The settings with the hole are below, and then the last cycles without it and with it.

```
ENCUT = 450
LREAL = Auto
NBANDS = 462
ISMEAR = 0
SIGMA = 0.03
ISPIN = 2
METAGGA = R2SCAN
ICORELEVEL = 2
CLNT = 3
CLN = 1
CLL = 0
CLZ = 1
NELECT = 864.0
NUPDOWN = 24

       N       E                     dE             d eps       ncg     rms          rms(c)
DAV:   4    -0.154444968029E+04   -0.12972E-04   -0.33806E-05  4620   0.970E-03    0.296E-02
DAV:   5    -0.154444967338E+04    0.69093E-05   -0.18251E-05  4620   0.111E-02
   1 F= -.15444497E+04 E0= -.15444497E+04  d E =-.563418E-22  mag=    24.0000
the core state eigenenergies are
  97-  1s -34489.4596  2s  -5391.4267  2p  -4843.7718  3s  -1110.6879  3p   -932.6362
       3d   -668.8843  4s   -201.6329  4p   -144.6688  4d    -61.0262

       N       E                     dE             d eps       ncg     rms          rms(c)
DAV:  18    -0.959383420675E+03    0.16855E-03   -0.31152E-04  5775   0.512E-02    0.253E-02
DAV:  19    -0.959383416219E+03    0.44556E-05   -0.20987E-04  4965   0.227E-02
   1 F= -.95938342E+03 E0= -.95938342E+03  d E =-.160984E-25  mag=    24.0000
```

The transitions use 1980 bands on a 3×3×2 mesh, and are amplified 5e+07 times. These are VASP's rows round the strongest, with the energy in eV on its own scale and ε₂ along xx, yy and zz, cut of the off-diagonal columns, which aren't used:

```
  34369.958228901014      0.019537733425      0.027600005513      0.140811187893
  34369.983054734046      0.011434354573      0.037561755105      0.197284475320
  34370.007880567078      0.013151556014      0.058902912419      0.217926808774
  34370.032706400110      0.029974030481      0.108443110327      0.208754216798
  34370.057532233142      0.075201851706      0.205430848853      0.218098736834
  34370.082358066174      0.145384098568      0.321388709873      0.241640078837
  34370.107183899199      0.201395337161      0.374834550698      0.234235106320
  34370.132009732231      0.215230272371      0.335858976684      0.205346328867
  34370.156835565263      0.208500271482      0.282018538887      0.203976442430
  34370.181661398296      0.193435003458      0.272893595709      0.223799026885
  34370.206487231328      0.153066209747      0.266413146061      0.218746091267
  34370.231313064360      0.097353030008      0.224753811181      0.183325521155
  34370.256138897392      0.059336170895      0.180527553053      0.151213702226
```

In the strongest row the mean of xx, yy and zz is 0.27, so before any further broadening σ = 34370.1 eV × (0.27/5e+07) × 2743 Å³/(ħc = 1973.3 eV Å) = 0.0258 Mb, as 1 Å² is 100 Mb. The table's scale differs from the bands' by a constant, and on theirs that row is at 5.88 eV.

With the PAW file's arbitrary constant, the hole changes the energy by (-959.383) − (-1544.450) = 585.066 eV, and the lowest empty level is at 0.440 eV. So on the scale with that constant, which isn't the photon's energy, the transitions begin at 585.506 eV. This site stands for Xe1, Xe2, Xe3, Xe4, Xe5, Xe6, Xe7, Xe8, Xe9, Xe10, Xe11, Xe12.

### TiO2, a competing phase

Within 0.02 Å its space group is Pbcn, and its cell of 12 atoms has these vectors in Å, which fix x, y and z: a₁ = (-4.5346, 0.0000, 0.0000); a₂ = (0.0000, 0.0000, -4.8853); a₃ = (0.0000, -5.4972, 0.0000). Each atom's number in VASP's tables for this cell (a supercell has its own), its site and its fractional coordinates are:

(This output is printed above, under “Field gradients and hyperfine fields at the nuclei of TiXeO3, polymorph S7”.)

| Site | Atoms in the cell | Neighbours (within 1.2 times either atom's nearest, as they are or scaled by covalent radii, with no atom but hydrogen between; a cation among anions lists only those) |
| --- | --- | --- |
| O1 | 8 | 3 Ti at 1.87–2.09 Å |
| Ti1 | 4 | 6 O at 1.87–2.09 Å |

Its holes are made in a supercell of 48 atoms, in which a hole's images lie at least 8.6 Å away. The electron leaves the cell, whose charge a uniform background cancels.

With this electronic permittivity, from r²SCAN for independent particles, the images' energy is 0.390 eV.

(This output is printed above, under “Core-level photoemission of TiXeO3, polymorph S7”.)

A hole in O1's 1s shell, on a 3×3×3 mesh. The settings with the hole are below, and then the last cycles without it and with it.

(This output is printed above, under “Core-level photoemission of TiXeO3, polymorph S7”.)

The transitions use 464 bands on a 4×4×4 mesh, and are amplified 10000 times. These are VASP's rows round the strongest, with the energy in eV on its own scale and ε₂ along xx, yy and zz, cut of the off-diagonal columns, which aren't used:

```
    523.235480612347      0.208880433097      0.446936068333      0.385808667640
    523.257869386558      0.421917527010      0.651740438081      0.737829682176
    523.280258160768      0.808458237974      0.882595190645      1.299534749490
    523.302646934979      1.338727737721      1.075838667079      1.962614790337
    523.325035709189      1.915473241075      1.213714607715      2.486169954530
    523.347424483400      2.410151048707      1.304658725128      2.711748775232
    523.369813257610      2.703941810110      1.360915429008      2.692039285985
    523.392202031820      2.715301877313      1.387643076497      2.525298858808
    523.414590806031      2.473235916367      1.361185671958      2.235983360669
    523.436979580241      2.134861516527      1.246818531173      1.875981031404
    523.459368354452      1.879658266403      1.064343873551      1.572363127935
    523.481757128662      1.820958193316      0.904055357324      1.439760178310
    523.504145902873      1.960813613648      0.866046291148      1.493843010724
```

In the strongest row the mean of xx, yy and zz is 2.25, so before any further broadening σ = 523.4 eV × (2.25/10000) × 487 Å³/(ħc = 1973.3 eV Å) = 2.91 Mb, as 1 Å² is 100 Mb. The table's scale differs from the bands' by a constant, and on theirs that row is at 8.67 eV.

With the PAW file's arbitrary constant, the hole changes the energy by (-688.792) − (-556.822) = -131.970 eV, and the lowest empty level is at 5.868 eV. So on the scale with that constant, which isn't the photon's energy, the transitions begin at -126.102 eV. This site stands for O1.

A hole in Ti1's 1s shell, on a 3×3×3 mesh. The settings with the hole are below, and then the last cycles without it and with it.

```
ENCUT = 450
LREAL = Auto
NBANDS = 185
ISMEAR = 0
SIGMA = 0.03
NELECT = 354.0
METAGGA = R2SCAN
ICORELEVEL = 2
CLNT = 2
CLN = 1
CLL = 0
CLZ = 1

       N       E                     dE             d eps       ncg     rms          rms(c)
DAV:   9    -0.559227288124E+03    0.70892E-04   -0.35909E-04  4000   0.819E-02    0.336E-02
DAV:  10    -0.559227268191E+03    0.19933E-04   -0.86468E-05  2192   0.620E-02
   1 F= -.55922727E+03 E0= -.55922727E+03  d E =-.356215E-40
the core state eigenenergies are
  33-  1s  -4904.6842  2s   -542.4955  2p   -450.3476

       N       E                     dE             d eps       ncg     rms          rms(c)
DAV:  13    -0.670487756756E+03   -0.10547E-03   -0.96018E-04  4592   0.114E-01    0.731E-02
DAV:  14    -0.670487752908E+03    0.38480E-05   -0.98310E-05  2336   0.683E-02
   1 F= -.67048775E+03 E0= -.67048775E+03  d E =-.849091E-42
```

The transitions use 464 bands on a 4×4×4 mesh, and are amplified 900000 times. These are VASP's rows round the strongest, with the energy in eV on its own scale and ε₂ along xx, yy and zz, cut of the off-diagonal columns, which aren't used:

```
   4887.782489135300      1.737417668494      0.509456878825      0.450216180942
   4887.808258306930      1.887755550058      0.518249075146      0.457962465377
   4887.834027478560      1.826333183072      0.527231661276      0.435236782783
   4887.859796650189      1.825435565852      0.521323488710      0.386234944450
   4887.885565821819      2.105964601002      0.529146186169      0.343148119082
   4887.911334993449      2.433207675255      0.567975176675      0.326819080850
   4887.937104165078      2.448035666038      0.635613697650      0.338173395376
   4887.962873336708      2.144740444325      0.713379696467      0.360597941762
   4887.988642508339      1.728071952393      0.766286075352      0.369162973373
   4888.014411679968      1.362262131823      0.768344615491      0.364144258794
   4888.040180851598      1.087342377674      0.711073863468      0.366296751587
   4888.065950023228      0.936541645234      0.639747067421      0.378959661831
   4888.091719194857      0.968847075954      0.599956037602      0.400845829740
```

In the strongest row the mean of xx, yy and zz is 1.14, so before any further broadening σ = 4887.9 eV × (1.14/900000) × 487 Å³/(ħc = 1973.3 eV Å) = 0.153 Mb, as 1 Å² is 100 Mb. The table's scale differs from the bands' by a constant, and on theirs that row is at 23.59 eV.

With the PAW file's arbitrary constant, the hole changes the energy by (-670.488) − (-559.227) = -111.260 eV, and the lowest empty level is at 4.406 eV. So on the scale with that constant, which isn't the photon's energy, the transitions begin at -106.854 eV. This site stands for Ti1.

### Xe, a competing phase

Within 0.02 Å its space group is Fm-3m, and its cell of 1 atom has these vectors in Å, which fix x, y and z: a₁ = (0.0000, 3.0654, 3.0654); a₂ = (3.0654, 0.0000, 3.0654); a₃ = (3.0654, 3.0654, 0.0000). Each atom's number in VASP's tables for this cell (a supercell has its own), its site and its fractional coordinates are:

```
  1 Xe1   0.50000 0.50000 0.50000
```

| Site | Atoms in the cell | Neighbours (within 1.2 times either atom's nearest, as they are or scaled by covalent radii, with no atom but hydrogen between; a cation among anions lists only those) |
| --- | --- | --- |
| Xe1 | 1 | 12 Xe at 4.34 Å |

Its holes are made in a supercell of 27 atoms, in which a hole's images lie at least 13.0 Å away. The electron leaves the cell, whose charge a uniform background cancels.

With this electronic permittivity, from r²SCAN for independent particles, the images' energy is 0.730 eV.

(This output is printed above, under “Core-level photoemission of TiXeO3, polymorph S7”.)

A hole in Xe1's 1s shell, on a 2×2×2 mesh. The settings with the hole are below, and then the last cycles without it and with it.

```
ENCUT = 450
LREAL = Auto
NBANDS = 116
ISMEAR = 0
SIGMA = 0.03
METAGGA = R2SCAN
ICORELEVEL = 2
CLNT = 1
CLN = 1
CLL = 0
CLZ = 1
NELECT = 216.0

       N       E                     dE             d eps       ncg     rms          rms(c)
DAV:   5    -0.643950543087E+03   -0.11575E-03   -0.56099E-05   690   0.278E-02    0.182E-02
DAV:   6    -0.643950546920E+03   -0.38327E-05   -0.83339E-06   645   0.813E-03
   1 F= -.64395055E+03 E0= -.64395055E+03  d E =-.259378E-21
the core state eigenenergies are
   1-  1s -34491.2527  2s  -5393.2196  2p  -4845.5647  3s  -1112.4807  3p   -934.4289
       3d   -670.6771  4s   -203.4254  4p   -146.4613  4d    -62.8185

       N       E                     dE             d eps       ncg     rms          rms(c)
DAV:  12    -0.573065129272E+02    0.55272E-04   -0.15721E-04  1035   0.375E-02    0.112E-01
DAV:  13    -0.573065141414E+02   -0.12142E-05   -0.40503E-05   720   0.164E-02
   1 F= -.57306514E+02 E0= -.57306514E+02  d E =-.355962E-12
```

The transitions use 1020 bands on a 3×3×3 mesh, and are amplified 5e+07 times. These are VASP's rows round the strongest, with the energy in eV on its own scale and ε₂ along xx, yy and zz, cut of the off-diagonal columns, which aren't used:

```
  34368.367602194528      0.218824007018      0.218824007018      0.218824007018
  34368.392325971290      0.347832121617      0.347832121617      0.347832121617
  34368.417049748059      0.395549511583      0.395549511583      0.395549511583
  34368.441773524821      0.427917821478      0.427917821478      0.427917821478
  34368.466497301590      0.567348560096      0.567348560096      0.567348560096
  34368.491221078359      0.767393928156      0.767393928156      0.767393928156
  34368.515944855120      0.873034857282      0.873034857282      0.873034857282
  34368.540668631889      0.812818062531      0.812818062531      0.812818062531
  34368.565392408651      0.635063334691      0.635063334691      0.635063334691
  34368.590116185420      0.418715521066      0.418715521066      0.418715521066
  34368.614839962189      0.229354661675      0.229354661675      0.229354661675
  34368.639563738951      0.116726202542      0.116726202542      0.116726202542
  34368.664287515719      0.084387867967      0.084387867967      0.084387867967
```

In the strongest row the mean of xx, yy and zz is 0.873, so before any further broadening σ = 34368.5 eV × (0.873/5e+07) × 1555 Å³/(ħc = 1973.3 eV Å) = 0.0473 Mb, as 1 Å² is 100 Mb. The table's scale differs from the bands' by a constant, and on theirs that row is at 4.29 eV.

With the PAW file's arbitrary constant, the hole changes the energy by (-57.307) − (-643.951) = 586.644 eV, and the lowest empty level is at 2.523 eV. So on the scale with that constant, which isn't the photon's energy, the transitions begin at 589.168 eV. This site stands for Xe1.

### O2, a competing phase

Within 0.02 Å its space group is P1, and its cell of 8 atoms has these vectors in Å, which fix x, y and z: a₁ = (3.2378, 0.0032, -0.0905); a₂ = (0.0017, 3.9106, 0.0059); a₃ = (-0.3368, 0.0111, 10.4219). Each atom's number in VASP's tables for this cell (a supercell has its own), its site and its fractional coordinates are:

```
  1 O1    0.45704 0.51048 0.53681
  2 O2    0.44622 0.49116 0.03719
  3 O3    0.95678 0.21404 0.78971
  4 O4    0.94999 0.78331 0.28937
  5 O5    0.53931 0.71294 0.96346
  6 O6    0.53349 0.28317 0.46353
  7 O7    0.04456 0.00502 0.21584
  8 O8    0.04803 0.99628 0.71444
```

(This table is printed above, under “Field gradients and hyperfine fields at the nuclei of TiXeO3, polymorph S7”.)

Its holes are made in a supercell of 48 atoms, in which a hole's images lie at least 8.5 Å away. The electron leaves the cell, whose charge a uniform background cancels.

With this electronic permittivity, from r²SCAN for independent particles, the images' energy is 1.119 eV.

```
  frequency dependent      REAL DIELECTRIC FUNCTION (independent particle, no local field effects) density-density
     E(ev)        X           Y           Z
  ------------------------------------------------
    0.000000    1.661417    2.182475    2.067033
```

Only the diagonal is shown and used.

A hole in O3's 1s shell, on a 3×2×2 mesh, with a net moment of 48 μB before it. The atom's own moment goes from 0.58 to 0.33 μB. The net moment is held, since making a hole flips no spin. The hole pulls an empty level down to the valence top or below it, and the gap, which is negative if an empty level of one spin lies under a filled one of the other, goes from 2.27 to -3.93 eV. Electrons flow into that level, and the charge may spread. The settings with the hole are below, and then the last cycles without it and with it.

(This output is printed above, under “Core-level photoemission of TiXeO3, polymorph S7”.)

The transitions use 660 bands on a 4×3×3 mesh, and are amplified 10000 times. These are VASP's rows round the strongest, with the energy in eV on its own scale and ε₂ along xx, yy and zz, cut of the off-diagonal columns, which aren't used:

```
    515.049145140771      0.006644192040      0.015632028082      0.016789062347
    515.073563415707      0.008981318718      0.039947076573      0.036414692560
    515.097981690642      0.043626743630      0.286990184713      0.248007465585
    515.122399965577      0.256100152623      1.791401061805      1.546120936331
    515.146818240512      1.022119050882      7.221762246731      6.236135762550
    515.171236515447      2.566859403505     18.177985144739     15.699369796988
    515.195654790382      4.012771876572     28.436774853679     24.560252927928
    515.220073065317      3.897370874294     27.624700729890     23.859640384699
    515.244491340253      2.351116101186     16.664341917071     14.394350482359
    515.268909615188      0.881806660513      6.246899201312      5.397650798257
    515.293327890123      0.206992323042      1.461938769483      1.265368653603
    515.317746165058      0.032117154208      0.222001535421      0.194942129924
    515.342164439993      0.005322671704      0.031842773452      0.031115977508
```

In the strongest row the mean of xx, yy and zz is 19, so before any further broadening σ = 515.2 eV × (19/10000) × 791 Å³/(ħc = 1973.3 eV Å) = 39.2 Mb, as 1 Å² is 100 Mb. The table's scale differs from the bands' by a constant, and on theirs that row is at 0.49 eV.

With the PAW file's arbitrary constant, the hole changes the energy by (-405.123) − (-285.382) = -119.741 eV, and the lowest empty level is at -6.543 eV. So on the scale with that constant, which isn't the photon's energy, the transitions begin at -126.284 eV. This site stands for O1, O2, O3, O4, O5, O6, O7, O8.

### The spectra

Each is the mean over directions and sites, broadened by a Gaussian of 0.7 eV and a Lorentzian of 0.4 eV. Energies are counted from where the reference's curve first reaches half its greatest height. Two crystals' maxima need not be the same features. So the reference's whole curve is moved, in steps of 0.01 eV up to 4 either way, and scaled, until it fits the other best by least squares, leaving out the last 4 eV. The misfit is the root mean square of what is left, as a share of the curve's own, and the shift is given only where that is under 15%. Transitions are kept up to 20 eV above the lowest empty level, or until bands run out, so an edge with weak low states ends soon after its main peak. A charged cell's images would raise a tightly bound final state by their energy and lower a free one by as much, so they aren't corrected for. The error bar is the largest of the difference between two crystals' image energies, the fit's own uncertainty, taken as half the range of shifts whose misfit is within a tenth of the best, and the spectra's step of 0.05 eV. O's edge in TiXeO3 has no result. Xe's curve in S7 rests only on Xe4 (of 12 sites). No edge came from Xe2, which may differ. In S7 these sites' edges stand in for their element's other sites: Ti11 (of 12 sites). A hole on Ti closes or all but closes the gap in TiXeO3, so its charge may spread there. Transitions were kept up to at most 20 eV above the lowest empty level, and these curves end within 1 eV of their highest point: Ti's in TiO2; Xe's in Xe. So their main peak may be missing from the maxima, and a zero that one of them sets is only at half the height that it had reached.

#### Ti

The curves' zero, the half height of TiO2's, lies at -91.44 eV on the scale with the file's constant. The cross-sections are in Mb per atom.

| Energy (eV) | TiXeO3 (S7) | TiO2 |
| --- | --- | --- |
| -18.55 | 0 | 0 |
| -18.30 | 0.000108 | 0 |
| -18.05 | 0.000133 | 0 |
| -17.80 | 0.000158 | 0 |
| -17.55 | 0.000187 | 0.000114 |
| -17.30 | 0.000222 | 0.000135 |
| -17.05 | 0.00027 | 0.000165 |
| -16.80 | 0.000342 | 0.00021 |
| -16.55 | 0.000466 | 0.000286 |
| -16.30 | 0.000721 | 0.000438 |
| -16.05 | 0.00124 | 0.000781 |
| -15.80 | 0.00201 | 0.00147 |
| -15.55 | 0.00265 | 0.00236 |
| -15.30 | 0.00293 | 0.00281 |
| -15.05 | 0.00317 | 0.00246 |
| -14.80 | 0.0036 | 0.00188 |
| -14.55 | 0.00412 | 0.0018 |
| -14.30 | 0.00526 | 0.00255 |
| -14.05 | 0.00788 | 0.00406 |
| -13.80 | 0.0111 | 0.00594 |
| -13.55 | 0.0128 | 0.00791 |
| -13.30 | 0.0135 | 0.00975 |
| -13.05 | 0.0158 | 0.0109 |
| -12.80 | 0.0198 | 0.011 |
| -12.55 | 0.0223 | 0.0104 |
| -12.30 | 0.0206 | 0.00935 |
| -12.05 | 0.016 | 0.00785 |
| -11.80 | 0.0118 | 0.00601 |
| -11.55 | 0.00935 | 0.00451 |
| -11.30 | 0.00824 | 0.0042 |
| -11.05 | 0.00783 | 0.00512 |
| -10.80 | 0.00759 | 0.00652 |
| -10.55 | 0.00733 | 0.00753 |
| -10.30 | 0.00692 | 0.0078 |
| -10.05 | 0.00609 | 0.00754 |
| -9.80 | 0.00483 | 0.00698 |
| -9.55 | 0.00348 | 0.00595 |
| -9.30 | 0.00239 | 0.00445 |
| -9.05 | 0.00171 | 0.0029 |
| -8.80 | 0.00144 | 0.00174 |
| -8.55 | 0.00152 | 0.00109 |
| -8.30 | 0.00182 | 0.000795 |
| -8.05 | 0.00227 | 0.000691 |
| -7.80 | 0.00288 | 0.000689 |
| -7.55 | 0.00361 | 0.000762 |
| -7.30 | 0.00427 | 0.000905 |
| -7.05 | 0.00468 | 0.00114 |
| -6.80 | 0.00477 | 0.00148 |
| -6.55 | 0.00478 | 0.00192 |
| -6.30 | 0.00506 | 0.0025 |
| -6.05 | 0.0058 | 0.00329 |
| -5.80 | 0.007 | 0.00437 |
| -5.55 | 0.00867 | 0.00566 |
| -5.30 | 0.0108 | 0.00716 |
| -5.05 | 0.0132 | 0.00909 |
| -4.80 | 0.0156 | 0.0115 |
| -4.55 | 0.0176 | 0.0142 |
| -4.30 | 0.0194 | 0.0169 |
| -4.05 | 0.0213 | 0.02 |
| -3.80 | 0.023 | 0.0233 |
| -3.55 | 0.0242 | 0.0265 |
| -3.30 | 0.0249 | 0.0286 |
| -3.05 | 0.0257 | 0.0293 |
| -2.80 | 0.0274 | 0.0297 |
| -2.55 | 0.0299 | 0.031 |
| -2.30 | 0.0329 | 0.0335 |
| -2.05 | 0.0355 | 0.0364 |
| -1.80 | 0.0375 | 0.0387 |
| -1.55 | 0.0395 | 0.0404 |
| -1.30 | 0.042 | 0.0423 |
| -1.05 | 0.0447 | 0.0447 |
| -0.80 | 0.0478 | 0.0469 |
| -0.55 | 0.0522 | 0.0477 |
| -0.30 | 0.0579 | 0.0482 |
| -0.05 | 0.064 | 0.0506 |
| +0.20 | 0.0703 | 0.0543 |
| +0.45 | 0.0768 | 0.0555 |
| +0.70 | 0.0818 | 0.0521 |
| +0.95 | 0.0833 | 0.0462 |
| +1.20 | 0.0817 | 0.0427 |
| +1.45 | 0.0789 | 0.0456 |
| +1.70 | 0.0758 | 0.0555 |
| +1.95 | 0.0731 | 0.0689 |
| +2.20 | 0.0708 | 0.0822 |
| +2.45 | 0.0685 | 0.093 |
| +2.70 | 0.0658 | 0.0997 |
| +2.95 | 0.063 | 0.102 |
| +3.20 | 0.0605 | 0.102 |
| +3.45 |  | 0.101 |

#### Xe

The curves' zero, the half height of Xe's, lies at 590.44 eV on the scale with the file's constant. The cross-sections are in Mb per atom.

| Energy (eV) | TiXeO3 (S7) | Xe |
| --- | --- | --- |
| -7.95 | 0 | 0 |
| -7.70 | 0 | 0 |
| -7.45 | 0 | 0 |
| -7.20 | 0 | 0 |
| -6.95 | 0 | 0 |
| -6.70 | 0 | 0 |
| -6.45 | 0 | 0 |
| -6.20 | 0 | 0 |
| -5.95 | 0.000013 | 0 |
| -5.70 | 0.0000213 | 0 |
| -5.45 | 0.000039 | 0.0000152 |
| -5.20 | 0.0000723 | 0.000023 |
| -4.95 | 0.000124 | 0.0000307 |
| -4.70 | 0.000178 | 0.000038 |
| -4.45 | 0.000201 | 0.0000459 |
| -4.20 | 0.000188 | 0.0000562 |
| -3.95 | 0.000165 | 0.0000678 |
| -3.70 | 0.000154 | 0.0000792 |
| -3.45 | 0.000156 | 0.0000918 |
| -3.20 | 0.000165 | 0.000107 |
| -2.95 | 0.000182 | 0.000125 |
| -2.70 | 0.000209 | 0.000148 |
| -2.45 | 0.000252 | 0.000177 |
| -2.20 | 0.000311 | 0.000211 |
| -1.95 | 0.000392 | 0.000259 |
| -1.70 | 0.000507 | 0.000325 |
| -1.45 | 0.000661 | 0.000424 |
| -1.20 | 0.000861 | 0.000583 |
| -0.95 | 0.00117 | 0.000859 |
| -0.70 | 0.00176 | 0.00141 |
| -0.45 | 0.00284 | 0.00254 |
| -0.20 | 0.00446 | 0.00451 |
| +0.05 | 0.00644 | 0.00727 |
| +0.30 | 0.00842 | 0.00996 |
| +0.55 | 0.00971 | 0.0112 |
| +0.80 | 0.00976 | 0.0106 |
| +1.05 | 0.00905 | 0.00948 |
| +1.30 | 0.00843 | 0.00896 |
| +1.55 | 0.00814 | 0.00886 |
| +1.80 | 0.00794 | 0.00854 |
| +2.05 | 0.00763 | 0.00766 |
| +2.30 | 0.00722 | 0.00668 |
| +2.55 | 0.00684 | 0.00617 |
| +2.80 | 0.00652 | 0.00612 |
| +3.05 | 0.00612 | 0.00607 |
| +3.30 | 0.00554 | 0.00566 |
| +3.55 | 0.00492 | 0.00498 |
| +3.80 | 0.00446 | 0.00432 |
| +4.05 | 0.00429 | 0.00381 |
| +4.30 | 0.00433 | 0.00337 |
| +4.55 | 0.00445 | 0.00305 |
| +4.80 | 0.00455 | 0.00296 |
| +5.05 | 0.00468 | 0.00304 |
| +5.30 | 0.00496 | 0.00313 |
| +5.55 | 0.00533 | 0.00321 |
| +5.80 | 0.00554 | 0.0034 |
| +6.05 | 0.00547 | 0.0036 |
| +6.30 | 0.00531 | 0.00369 |
| +6.55 | 0.00516 | 0.00368 |
| +6.80 | 0.00499 | 0.00364 |
| +7.05 | 0.00481 | 0.00361 |
| +7.30 | 0.00474 | 0.00374 |
| +7.55 | 0.00486 | 0.00406 |
| +7.80 | 0.00514 | 0.00441 |
| +8.05 | 0.00549 | 0.00474 |
| +8.30 | 0.0058 | 0.00519 |
| +8.55 | 0.00596 | 0.00581 |
| +8.80 | 0.00597 | 0.00638 |
| +9.05 | 0.00595 | 0.00669 |
| +9.30 | 0.00596 | 0.00678 |
| +9.55 | 0.00596 | 0.00687 |
| +9.80 | 0.00593 | 0.00696 |
| +10.05 | 0.00591 | 0.00695 |
| +10.30 | 0.00595 | 0.00677 |
| +10.55 | 0.00607 | 0.00637 |
| +10.80 | 0.00618 | 0.00592 |
| +11.05 | 0.00615 | 0.00572 |
| +11.30 | 0.00598 | 0.00584 |
| +11.55 | 0.00567 | 0.0062 |
| +11.80 | 0.0053 | 0.00671 |
| +12.05 | 0.00502 | 0.00734 |
| +12.30 | 0.00499 | 0.00799 |
| +12.55 | 0.00513 | 0.00838 |
| +12.80 | 0.00525 | 0.00821 |
| +13.05 | 0.00529 | 0.00759 |
| +13.30 | 0.00529 | 0.00709 |
| +13.55 | 0.00533 | 0.00715 |
| +13.80 | 0.00541 | 0.00758 |
| +14.05 |  | 0.00777 |
| +14.30 |  | 0.00745 |
| +14.55 |  | 0.00692 |
| +14.80 |  | 0.00649 |
| +15.05 |  | 0.00633 |
| +15.30 |  | 0.00668 |
| +15.55 |  | 0.00765 |
| +15.80 |  | 0.009 |
| +16.05 |  | 0.0104 |
| +16.30 |  | 0.0116 |
| +16.55 |  | 0.0125 |
| +16.80 |  | 0.0123 |
| +17.05 |  | 0.0109 |
| +17.30 |  | 0.00884 |
| +17.55 |  | 0.00699 |

| Element | Phase | Reference | Up to five most prominent maxima, in eV (height in Mb) | Misfit to the reference (%) | Shift that aligns them (eV) |
| --- | --- | --- | --- | --- | --- |
| Ti | TiXeO3 (S7) | TiO2 | -12.5 (0.0223), +0.9 (0.0833) | none | a curve ends too soon |
| Ti | TiO2 | TiO2 | -12.9 (0.0111), -10.3 (0.0078), +0.4 (0.0557) | the reference |  |
| Xe | TiXeO3 (S7) | Xe | +0.7 (0.00988), +5.9 (0.00554), +10.9 (0.00619) | 20.5 | shapes differ |
| Xe | Xe | Xe | +0.6 (0.0112), +9.9 (0.00697), +12.6 (0.0084), +14.0 (0.00777), +16.6 (0.0126) | the reference |  |

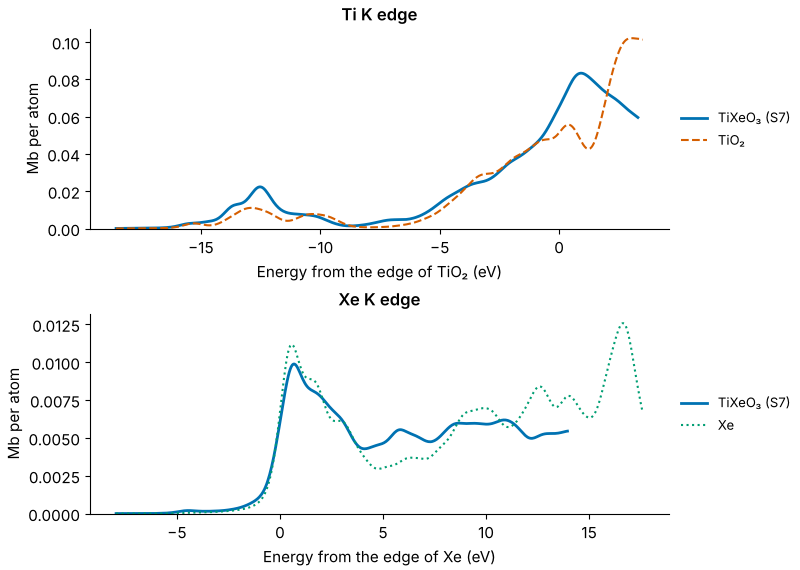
The K edges of a powder of TiXeO3 (S7) and of its competing phases, with a whole core hole, in r²SCAN. Lines are broadened by a Gaussian of 0.7 eV and a Lorentzian of 0.4 eV. The hole's lifetime isn't included, and would blur a heavy element's edge much more.

### Wall times

Each is the whole time from the start to the converged result. Like runs can differ several times over from one machine to another.

```
VASP, r²SCAN, ground state, a hole in O5's 1s and its K edge, TiXeO3 (S7), 120 atoms, 450 eV, 2×2×1 k-points, then 1980 bands on 3×3×2: 120.8 min on 60 virtual CPU cores (AMD EPYC)
VASP, r²SCAN, ground state, a hole in O34's 1s and its K edge (the edge failed), TiXeO3 (S7), 120 atoms, 450 eV, 2×2×1 k-points: 257.4 min on 60 virtual CPU cores (AMD EPYC)
VASP, r²SCAN, ground state, a hole in Ti11's 1s and its K edge, TiXeO3 (S7), 120 atoms, 450 eV, 2×2×1 k-points, then 1980 bands on 3×3×2: 219.2 min on 60 virtual CPU cores (AMD EPYC)
VASP, r²SCAN, ground state, a hole in Xe4's 1s and its K edge, TiXeO3 (S7), 120 atoms, 450 eV, 2×2×1 k-points, then 1980 bands on 3×3×2: 106.9 min on 60 virtual CPU cores (AMD EPYC)
VASP, r²SCAN, ground state, a hole in O1's 1s and its K edge, TiO2, 48 atoms, 450 eV, 3×3×3 k-points, then 464 bands on 4×4×4: 7.4 min on 16 virtual CPU cores (AMD EPYC)
VASP, r²SCAN, ground state, a hole in Ti1's 1s and its K edge, TiO2, 48 atoms, 450 eV, 3×3×3 k-points, then 464 bands on 4×4×4: 9.4 min on 16 virtual CPU cores (AMD EPYC)
VASP, r²SCAN, ground state, a hole in Xe1's 1s and its K edge, Xe, 27 atoms, 450 eV, 2×2×2 k-points, then 1020 bands on 3×3×3: 14.9 min on 60 virtual CPU cores (AMD EPYC)
VASP, r²SCAN, ground state, a hole in O3's 1s and its K edge, O2, 48 atoms, 450 eV, 3×2×2 k-points, then 660 bands on 4×3×3: 9.5 min on 60 virtual CPU cores (AMD EPYC)
```

